# Simulated properties of Rb9Ca5Sn4H27, polymorph S6

The nominal charges in Rb9Ca5Sn4H27 are Rb +1, Ca +2, Sn +2 and H -1. A structure search gave the polymorphs and their orderings their names. “The learned potential” is the interatomic potential of that search. Our DFT code, like VASP, is a plane-wave DFT code. These logs supplement a report on the compound, whose other calculations supply the inputs that aren't derived here.

S6, an ordered state, as relaxed in r²SCAN+rVV10 with no U, in fractional coordinates:
P1; a 5.971, b 9.175, c 17.569, α 101.9, β 90.3, γ 108.3
Rb 0.638 0.323 0.480
Rb 0.801 0.632 0.964
Rb 0.096 0.231 0.930
Rb 0.508 0.044 0.820
Rb 0.273 0.611 0.826
Rb 0.282 0.608 0.138
Rb 0.065 0.129 0.175
Rb 0.958 0.997 0.470
Rb 0.281 0.642 0.392
Ca 0.391 0.940 0.596
Ca 0.058 0.184 0.706
Ca 0.665 0.375 0.714
Ca 0.875 0.761 0.672
Ca 0.279 0.542 0.595
Sn 0.591 0.286 0.062
Sn 0.479 0.940 0.017
Sn 0.664 0.456 0.274
Sn 0.890 0.783 0.264
H 0.935 0.211 0.363
H 0.899 0.310 0.081
H 0.457 0.982 0.477
H 0.253 0.915 0.941
H 0.638 0.834 0.301
H 0.548 0.007 0.223
H 0.935 0.410 0.260
H 0.643 0.290 0.960
H 0.248 0.554 0.974
H 0.676 0.119 0.674
H 0.890 0.319 0.802
H 0.254 0.888 0.082
H 0.355 0.225 0.621
H 0.837 0.140 0.342
H 0.029 0.410 0.669
H 0.373 0.307 0.792
H 0.784 0.635 0.780
H 0.168 0.371 0.480
H 0.563 0.091 0.223
H 0.622 0.521 0.630
H 0.286 0.775 0.692
H 0.752 0.532 0.379
H 0.958 0.986 0.773
H 0.580 0.755 0.573
H 0.083 0.694 0.555
H 0.045 0.966 0.623
H 0.791 0.770 0.165
Rb has 4 to 9 H at 2.75–3.50 Å (uncounted ones from 3.35); Ca has 6 or 7 H at 2.18–2.47 Å; Sn has 2 H at 1.79–1.84 Å; H–H contacts of 0.75 Å.
By those neighbours, the Rb polyhedra share corners, edges and faces with one another and form sheets; the Ca polyhedra share corners, edges and faces with one another and form sheets; no two Sn share an anion. All the bonds between cations and anions together form a three-dimensional network.

A calculation below may use another cell or other axes, or relax the structure again.

## Inelastic neutron scattering of polymorph S6

The phonons here are calculated in the learned interatomic potential that was used for the structure search.

A neutron that creates a phonon loses that phonon's energy, so the scattering at each momentum transfer Q maps the spectrum. For one mode of angular frequency ω and eigenvector e, the strength is |Σ b·exp(−Q·U·Q/2)·(Q·e)/√m|²·(n + 1)·ħ/(2ω). Σ runs over the primitive cell's N atoms, b is the natural element's coherent scattering length in pymatgen's table, U the atom's mean square displacement, m its mass and n the mode's occupation. The dynamical matrix is taken at Q with the atoms' positions in its phases, so e already holds the phase factor through which the atoms interfere. S(Q, E) is the sum of the strengths in an energy bin, averaged over the directions of Q, and divided by N and by the bin's width. Modes under 0.1 THz are left out.

### Polymorph S6

The phonons are the learned potential's, from a supercell of 360 atoms. In each of 40 shells of Q, 0.25 1/Å thick, 100 vectors were drawn at random. The table gives S(Q, E) in thousandths of fm² per meV and atom, averaged over ranges of Q in 1/Å. Empty rows are skipped. Below the optical modes the scattering comes from few of the vectors, and is the least sure. Warming fills the low modes, but its thermal factor also weakens every one-phonon line, so the warm spectrum can lie under the cold one at high energies.

| Energy (meV) | 20 K, Q 0 to 2 | 20 K, Q 2 to 4 | 20 K, Q 4 to 6 | 20 K, Q 6 to 8 | 20 K, Q 8 to 10 | 300 K, Q 2 to 10 |
| --- | --- | --- | --- | --- | --- | --- |
| 0.0 to 2.6 | 9.0 | 55.9 | 120.6 | 183.0 | 227.3 | 288.7 |
| 2.6 to 5.2 | 12.6 | 81.3 | 173.6 | 263.9 | 358.7 | 299.9 |
| 5.2 to 7.7 | 12.2 | 70.6 | 155.3 | 249.2 | 345.3 | 206.5 |
| 7.7 to 10.3 | 8.2 | 48.3 | 114.3 | 186.5 | 260.0 | 124.4 |
| 10.3 to 12.9 | 2.3 | 15.0 | 37.2 | 60.8 | 83.6 | 40.5 |
| 12.9 to 15.5 | 1.2 | 8.5 | 19.8 | 28.5 | 32.0 | 19.9 |
| 15.5 to 18.1 | 5.8 | 28.8 | 30.6 | 32.2 | 33.2 | 20.5 |
| 18.1 to 20.7 | 2.3 | 11.7 | 22.2 | 32.4 | 39.1 | 16.9 |
| 20.7 to 23.2 | 4.0 | 21.9 | 30.8 | 30.7 | 27.3 | 12.3 |
| 23.2 to 25.8 | 12.2 | 42.7 | 36.2 | 23.8 | 18.4 | 13.2 |
| 25.8 to 28.4 | 0.4 | 1.8 | 4.8 | 7.0 | 8.9 | 3.4 |
| 28.4 to 31.0 | 4.1 | 18.7 | 17.5 | 13.2 | 9.7 | 6.6 |
| 31.0 to 33.6 | 3.7 | 20.1 | 21.9 | 18.5 | 14.9 | 8.7 |
| 33.6 to 36.1 | 2.9 | 14.3 | 19.3 | 15.1 | 8.5 | 5.7 |
| 36.1 to 38.7 | 2.1 | 9.0 | 9.6 | 6.5 | 3.6 | 2.8 |
| 38.7 to 41.3 | 1.5 | 8.7 | 9.5 | 6.4 | 3.5 | 2.9 |
| 41.3 to 43.9 | 5.4 | 26.3 | 38.1 | 31.5 | 18.8 | 11.7 |
| 43.9 to 46.5 | 0.5 | 4.6 | 7.4 | 6.6 | 4.8 | 3.2 |
| 46.5 to 49.1 | 2.3 | 19.9 | 33.0 | 30.0 | 20.0 | 12.3 |
| 49.1 to 51.6 | 1.6 | 12.6 | 19.9 | 18.2 | 12.6 | 7.7 |
| 51.6 to 54.2 | 2.3 | 14.6 | 23.8 | 21.3 | 13.5 | 8.1 |
| 54.2 to 56.8 | 3.9 | 22.9 | 37.4 | 31.8 | 19.8 | 10.9 |
| 56.8 to 59.4 | 3.7 | 19.4 | 34.0 | 29.0 | 18.9 | 10.1 |
| 59.4 to 62.0 | 3.1 | 19.2 | 34.4 | 33.2 | 20.5 | 12.2 |
| 62.0 to 64.5 | 2.8 | 16.6 | 30.5 | 26.6 | 16.4 | 9.8 |
| 64.5 to 67.1 | 1.0 | 7.7 | 12.8 | 12.1 | 7.8 | 4.9 |
| 67.1 to 69.7 | 1.2 | 9.0 | 13.9 | 13.8 | 10.0 | 5.5 |
| 69.7 to 72.3 | 1.8 | 12.4 | 20.9 | 18.8 | 12.3 | 6.6 |
| 72.3 to 74.9 | 4.0 | 23.9 | 40.5 | 39.8 | 25.7 | 13.2 |
| 74.9 to 77.5 | 2.2 | 12.8 | 23.2 | 21.5 | 14.1 | 7.2 |
| 77.5 to 80.0 | 2.6 | 15.6 | 26.0 | 27.3 | 17.9 | 9.9 |
| 80.0 to 82.6 | 1.2 | 8.2 | 13.6 | 13.5 | 9.7 | 5.5 |
| 82.6 to 85.2 | 1.0 | 6.6 | 12.5 | 13.2 | 9.0 | 5.1 |
| 85.2 to 87.8 | 1.9 | 11.5 | 19.3 | 20.9 | 15.1 | 8.0 |
| 87.8 to 90.4 | 1.0 | 6.5 | 11.7 | 11.9 | 8.4 | 4.6 |
| 90.4 to 93.0 | 2.2 | 10.8 | 17.2 | 17.1 | 12.3 | 5.9 |
| 93.0 to 95.5 | 2.7 | 12.9 | 21.8 | 21.0 | 13.4 | 6.6 |
| 95.5 to 98.1 | 2.5 | 12.5 | 23.7 | 24.6 | 16.7 | 8.9 |
| 98.1 to 100.7 | 2.8 | 13.3 | 22.3 | 23.9 | 17.0 | 8.4 |
| 100.7 to 103.3 | 1.9 | 10.6 | 18.2 | 20.8 | 16.1 | 7.9 |
| 103.3 to 105.9 | 1.7 | 9.8 | 18.7 | 18.7 | 13.7 | 7.5 |
| 105.9 to 108.4 | 1.5 | 8.8 | 16.0 | 18.6 | 14.0 | 6.8 |
| 108.4 to 111.0 | 0.9 | 4.8 | 8.9 | 9.5 | 7.4 | 3.7 |
| 111.0 to 113.6 | 1.4 | 7.3 | 13.1 | 14.7 | 11.8 | 5.7 |
| 113.6 to 116.2 | 1.6 | 7.7 | 13.8 | 15.2 | 12.2 | 6.0 |
| 116.2 to 118.8 | 2.2 | 11.8 | 20.7 | 23.1 | 18.4 | 9.2 |
| 118.8 to 121.4 | 1.2 | 5.8 | 10.7 | 11.7 | 10.4 | 4.7 |
| 121.4 to 123.9 | 1.1 | 4.5 | 8.1 | 8.7 | 7.3 | 3.4 |
| 123.9 to 126.5 | 0.9 | 4.6 | 7.6 | 8.5 | 6.8 | 3.4 |
| 126.5 to 129.1 | 0.4 | 1.5 | 3.2 | 3.4 | 3.0 | 1.3 |
| 131.7 to 134.3 | 0.6 | 2.6 | 4.9 | 5.8 | 4.9 | 2.4 |
| 134.3 to 136.8 | 0.6 | 2.0 | 4.0 | 5.1 | 4.2 | 1.9 |
| 136.8 to 139.4 | 0.9 | 3.8 | 8.2 | 8.9 | 7.5 | 2.7 |
| 139.4 to 142.0 | 0.4 | 1.8 | 3.4 | 4.6 | 3.3 | 1.4 |
| 142.0 to 144.6 | 1.1 | 4.3 | 9.0 | 10.6 | 9.4 | 3.6 |
| 144.6 to 147.2 | 0.6 | 2.4 | 4.2 | 4.6 | 4.5 | 1.7 |
| 147.2 to 149.8 | 1.1 | 3.9 | 8.3 | 10.4 | 8.3 | 3.4 |
| 152.3 to 154.9 | 0.8 | 3.8 | 7.3 | 8.8 | 7.7 | 3.4 |
| 160.1 to 162.7 | 0.6 | 2.5 | 5.1 | 6.5 | 5.9 | 2.5 |
| 162.7 to 165.2 | 0.2 | 1.0 | 1.9 | 2.6 | 2.1 | 1.0 |
| 183.3 to 185.9 | 0.6 | 3.4 | 5.9 | 7.3 | 6.6 | 1.8 |
| 188.5 to 191.1 | 0.5 | 3.2 | 5.7 | 6.5 | 5.9 | 1.7 |
| 191.1 to 193.6 | 0.3 | 2.3 | 4.7 | 5.1 | 4.2 | 1.4 |
| 193.6 to 196.2 | 1.3 | 7.2 | 13.8 | 16.2 | 12.6 | 3.9 |
| 196.2 to 198.8 | 0.4 | 2.5 | 4.1 | 4.2 | 3.5 | 1.2 |
| 198.8 to 201.4 | 1.2 | 5.8 | 11.0 | 12.3 | 10.4 | 3.1 |
| 201.4 to 204.0 | 0.0 | 0.1 | 0.1 | 0.2 | 0.2 | 0.0 |
| 529.3 to 531.9 | 0.1 | 2.0 | 3.7 | 1.8 | 0.3 | 0.4 |

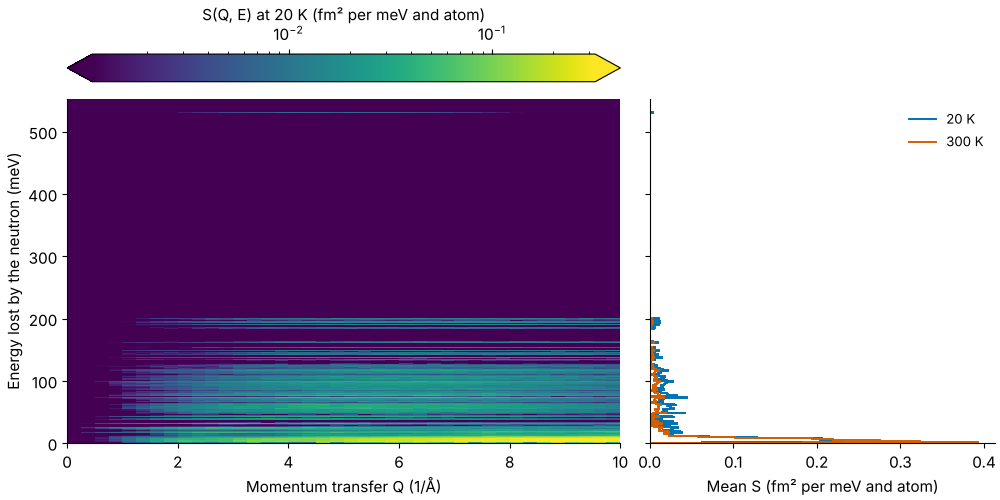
The coherent one-phonon scattering by a powder of S6 at 20 K (left, on a logarithmic scale), and its mean over Q from 2 to 10 1/Å at two temperatures (right). The speckle comes from sampling 100 vectors in each shell of Q.

These are the peaks of the mean spectrum at 20 K. A peak is a bin, 1.29 meV wide, that stands over three combined standard errors above the dip between it and any higher one. The search starts after the first bin that lies wholly above 0.1 THz, and at most the ten highest are listed. The spectrum is highest at 1.9 meV, with S = 0.2309 ±0.0026, but that bin doesn't pass this test, so the table omits it.

| Energy (meV) | THz | S (fm² per meV and atom) | Standard error of S over ten batches of directions |
| --- | --- | --- | --- |
| 17.4 | 4.21 | 0.0391 | ±0.0004 |
| 22.6 | 5.46 | 0.0295 | ±0.0004 |
| 25.2 | 6.09 | 0.0337 | ±0.0006 |
| 31.6 | 7.65 | 0.0331 | ±0.0005 |
| 42.0 | 10.15 | 0.0302 | ±0.0004 |
| 48.4 | 11.71 | 0.0436 | ±0.0004 |
| 56.2 | 13.58 | 0.0290 | ±0.0004 |
| 61.3 | 14.83 | 0.0324 | ±0.0004 |
| 72.9 | 17.64 | 0.0447 | ±0.0007 |
| 76.8 | 18.57 | 0.0325 | ±0.0005 |

### Limits

As a test, six supercells were drawn from the harmonic phonons' own distribution of displacements, with zero-point motion. This is the rms force that the harmonic constants miss in them, as a share of the whole, at the first of 100, 300 and 600 K where it passes 40%. A large share need not shift an element's mean frequency much.

| T (K) | All atoms of S6 | H | Ca | Rb | Sn |
| --- | --- | --- | --- | --- | --- |
| 100 | 83% | 91% | 41% | 52% | 38% |

The bars cover the sampling alone. Incoherent scattering, absorption, scattering by several phonons and the modes' widths are left out, as is which Q and E an instrument can reach. In S6 83% of the rms force at 100 K isn't harmonic, so its values at that temperature and above are rough. No separate long-range electric term is added to the phonons, so the splitting of longitudinal from transverse optical modes is missing at Γ and rough near it. Ordinary hydrogen scatters mostly incoherently, so a measured spectrum would follow its own motion instead.

## Powder patterns and thermal motion of polymorph S6

DFT here is VASP in r²SCAN+rVV10.

The phonons here are calculated in the learned interatomic potential that was used for the structure search.

A powder pattern is how a laboratory would recognise the phase. The lines' places follow from the cell by Bragg's law, λ = 2d sin θ, and their strengths from the structure factor F = Σ f·exp(−2π² g·U·g)·exp(2πi g·r), summed over the atoms. Here g is the reciprocal vector of length 1/d, r an atom's place, U its tensor of mean square displacements, and f its scattering strength. For X-rays f starts at the atomic number and falls with sin θ/λ, and for neutrons it's a fixed length, which doesn't grow with the atomic number. Both come from standard tables for neutral, natural atoms. The wavelength is set to λ = 1.5406 Å (copper Kα₁) throughout.

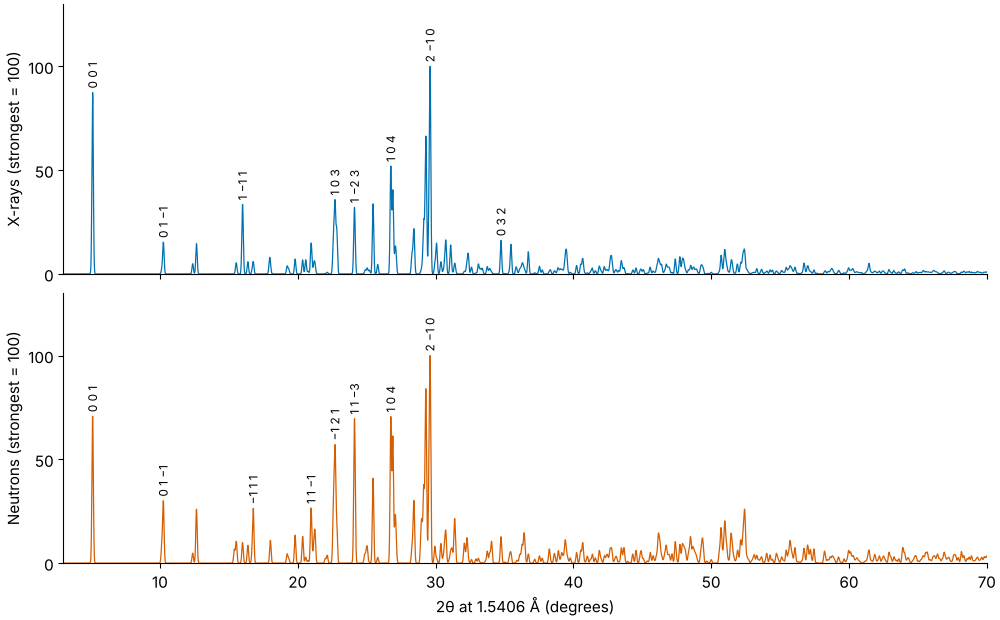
The calculated powder pattern of S6, for X-rays (top) and neutrons (bottom). Lines are given a full width of 0.12°, and some strong peaks are labelled, in the conventional cell of S6, by the reflection that adds the most at their top.

### Polymorph S6

DFT's static cell, in P1, has a = 5.971, b = 9.175 and c = 17.569 Å, with α = 101.9°, β = 90.3° and γ = 108.3°. The thermal strain comes from the learned potential's phonons in twelve strained cells. To first order it is the elastic compliance times Σ E·γ/V, where E is a mode's energy with its zero-point part, γ its Grüneisen tensor and V the volume. At 300 K that gives 0.99%, 2.94% and 0.90% along a, b and c. The cell then has a = 6.030, b = 9.445 and c = 17.728 Å, with α = 102.7°, β = 89.7° and γ = 108.5°, which is 4.5% larger in volume. The fractional coordinates are left as DFT's.

#### Thermal motion

An atom of mass m has U = Σ E·e·e*/(m·ω²), averaged over the mesh's wave vectors and summed over the branches, where E is a mode's energy with its zero-point part and e the atom's part of its eigenvector. These come from the learned potential's harmonic phonons, on a mesh of 12×8×4. A finite mesh misses a little of the longest waves' motion. At 300 K the distinct sites have the following, in Å², with B = 8π²U for the mean.

| Element and Wyckoff letter | x | y | z | Least U | Middle | Greatest | Mean U | B |
| --- | --- | --- | --- | --- | --- | --- | --- | --- |
| H a | 0.9349 | 0.2109 | 0.3626 | 0.0710 | 0.1269 | 0.2585 | 0.1521 | 12.01 |
| H a | 0.8986 | 0.3099 | 0.0814 | 0.0349 | 0.0602 | 0.0781 | 0.0577 | 4.56 |
| H a | 0.4575 | 0.9824 | 0.4765 | 0.0333 | 0.0487 | 0.0609 | 0.0476 | 3.76 |
| H a | 0.2532 | 0.9152 | 0.9408 | 0.0384 | 0.0542 | 0.1181 | 0.0702 | 5.55 |
| H a | 0.6382 | 0.8338 | 0.3014 | 0.0416 | 0.0657 | 0.4604 | 0.1892 | 14.94 |
| H a | 0.5480 | 0.0070 | 0.2231 | 0.0790 | 0.1932 | 0.1962 | 0.1561 | 12.33 |
| H a | 0.9351 | 0.4100 | 0.2595 | 0.0387 | 0.0872 | 0.0938 | 0.0732 | 5.78 |
| H a | 0.6430 | 0.2898 | 0.9600 | 0.0324 | 0.0565 | 0.0668 | 0.0519 | 4.10 |
| H a | 0.2475 | 0.5537 | 0.9744 | 0.0413 | 0.0496 | 0.0722 | 0.0543 | 4.29 |
| H a | 0.6757 | 0.1190 | 0.6743 | 0.0252 | 0.0443 | 0.0682 | 0.0459 | 3.62 |
| H a | 0.8898 | 0.3193 | 0.8021 | 0.0326 | 0.0370 | 0.0401 | 0.0366 | 2.89 |
| H a | 0.2538 | 0.8884 | 0.0823 | 0.0333 | 0.0537 | 0.0937 | 0.0602 | 4.76 |
| H a | 0.3554 | 0.2248 | 0.6207 | 0.0321 | 0.0429 | 0.1552 | 0.0767 | 6.06 |
| H a | 0.8370 | 0.1395 | 0.3417 | 0.0791 | 0.1165 | 0.2910 | 0.1622 | 12.81 |
| H a | 0.0294 | 0.4103 | 0.6687 | 0.0265 | 0.0442 | 0.0791 | 0.0499 | 3.94 |
| H a | 0.3727 | 0.3075 | 0.7917 | 0.0306 | 0.0378 | 0.0526 | 0.0403 | 3.18 |
| H a | 0.7843 | 0.6350 | 0.7796 | 0.0336 | 0.0437 | 0.0765 | 0.0513 | 4.05 |
| H a | 0.1682 | 0.3711 | 0.4800 | 0.0367 | 0.0503 | 0.0671 | 0.0513 | 4.05 |
| H a | 0.5630 | 0.0913 | 0.2229 | 0.0916 | 0.1089 | 0.1874 | 0.1293 | 10.21 |
| H a | 0.6218 | 0.5210 | 0.6303 | 0.0276 | 0.0374 | 0.1349 | 0.0666 | 5.26 |
| H a | 0.2865 | 0.7751 | 0.6917 | 0.0347 | 0.0373 | 0.0667 | 0.0462 | 3.65 |
| H a | 0.7518 | 0.5321 | 0.3787 | 0.0346 | 0.0816 | 0.1101 | 0.0754 | 5.95 |
| H a | 0.9576 | 0.9864 | 0.7733 | 0.0350 | 0.0404 | 0.0681 | 0.0478 | 3.78 |
| H a | 0.5801 | 0.7552 | 0.5731 | 0.0302 | 0.0389 | 0.0737 | 0.0476 | 3.76 |
| H a | 0.0834 | 0.6937 | 0.5550 | 0.0354 | 0.0397 | 0.0836 | 0.0529 | 4.18 |
| H a | 0.0454 | 0.9658 | 0.6226 | 0.0336 | 0.0347 | 0.0662 | 0.0448 | 3.54 |
| H a | 0.7905 | 0.7699 | 0.1648 | 0.0421 | 0.0840 | 0.3064 | 0.1442 | 11.38 |
| Ca a | 0.3914 | 0.9399 | 0.5958 | 0.0159 | 0.0192 | 0.0342 | 0.0231 | 1.82 |
| Ca a | 0.0580 | 0.1844 | 0.7059 | 0.0159 | 0.0188 | 0.0215 | 0.0188 | 1.48 |
| Ca a | 0.6652 | 0.3750 | 0.7137 | 0.0160 | 0.0184 | 0.0248 | 0.0197 | 1.56 |
| Ca a | 0.8754 | 0.7614 | 0.6717 | 0.0158 | 0.0233 | 0.0344 | 0.0245 | 1.94 |
| Ca a | 0.2785 | 0.5421 | 0.5947 | 0.0174 | 0.0209 | 0.0569 | 0.0318 | 2.51 |
| Rb a | 0.6379 | 0.3234 | 0.4801 | 0.0346 | 0.0410 | 0.0846 | 0.0534 | 4.22 |
| Rb a | 0.8015 | 0.6320 | 0.9643 | 0.0305 | 0.0403 | 0.1103 | 0.0604 | 4.77 |
| Rb a | 0.0962 | 0.2309 | 0.9296 | 0.0257 | 0.0318 | 0.0388 | 0.0321 | 2.53 |
| Rb a | 0.5078 | 0.0440 | 0.8199 | 0.0208 | 0.0248 | 0.0395 | 0.0283 | 2.24 |
| Rb a | 0.2731 | 0.6112 | 0.8257 | 0.0231 | 0.0280 | 0.0414 | 0.0308 | 2.43 |
| Rb a | 0.2819 | 0.6078 | 0.1378 | 0.0309 | 0.0368 | 0.0511 | 0.0396 | 3.13 |
| Rb a | 0.0652 | 0.1286 | 0.1751 | 0.0289 | 0.0420 | 0.0581 | 0.0430 | 3.40 |
| Rb a | 0.9581 | 0.9973 | 0.4703 | 0.0270 | 0.0419 | 0.2433 | 0.1041 | 8.22 |
| Rb a | 0.2811 | 0.6416 | 0.3925 | 0.0286 | 0.0392 | 0.0434 | 0.0370 | 2.93 |
| Sn a | 0.5913 | 0.2858 | 0.0618 | 0.0238 | 0.0264 | 0.0322 | 0.0275 | 2.17 |
| Sn a | 0.4794 | 0.9402 | 0.0165 | 0.0258 | 0.0289 | 0.0391 | 0.0313 | 2.47 |
| Sn a | 0.6641 | 0.4564 | 0.2738 | 0.0290 | 0.0323 | 0.0403 | 0.0339 | 2.67 |
| Sn a | 0.8901 | 0.7828 | 0.2640 | 0.0283 | 0.0438 | 0.0473 | 0.0398 | 3.14 |

| T (K) | Mean U of H | Mean U of Ca | Mean U of Rb | Mean U of Sn |
| --- | --- | --- | --- | --- |
| 0 | 0.0321 | 0.0034 | 0.0040 | 0.0028 |
| 100 | 0.0421 | 0.0087 | 0.0163 | 0.0113 |
| 200 | 0.0584 | 0.0160 | 0.0319 | 0.0222 |
| 300 | 0.0771 | 0.0236 | 0.0476 | 0.0331 |
| 400 | 0.0970 | 0.0312 | 0.0634 | 0.0441 |
| 600 | 0.1386 | 0.0467 | 0.0950 | 0.0660 |
| 900 | 0.2028 | 0.0698 | 0.1425 | 0.0990 |

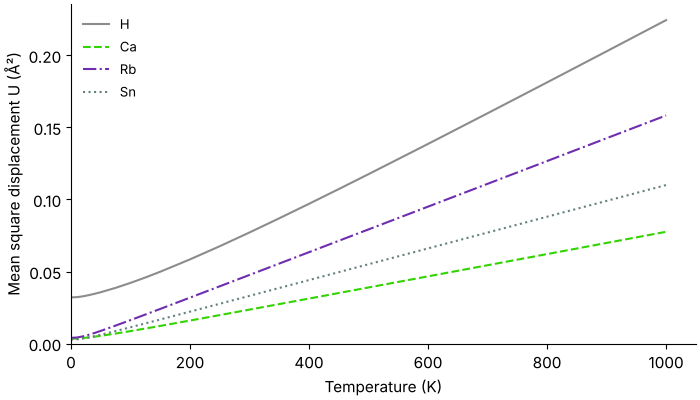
The harmonic mean square displacement along one direction in S6, averaged over directions and over each element's atoms. What remains at 0 K is zero-point motion.

#### The strongest X-ray line, worked through

For 0 0 1, d = 17.2501 Å, so 2θ = 5.12° and sin θ/λ = 0.0290 per Å. Each element's sum is over its atoms in the calculated cell of 45, and holds their phases and thermal factors.

| Element | f (electrons) | Sum, real part | Imaginary part |
| --- | --- | --- | --- |
| H | 0.99 | −3.139 | −1.966 |
| Ca | 19.67 | −2.622 | −3.938 |
| Rb | 36.61 | 1.104 | 0.142 |
| Sn | 49.63 | 1.681 | 2.461 |

Adding f times each sum gives |F| = 84.2 electrons. The line's strength is |F|² times the number of equivalent reflections, 2, times the Lorentz and polarisation factor (1 + cos²2θ)/(sin²θ·cos θ) = 1000.0. Neutrons have the same form without the factor 1 + cos²2θ.

#### Lines

From 2θ = 3.1° to 70°, 465 distinct reflections reach 1% of the strongest for X-rays or for neutrons. These are the 150 strongest. Reflections that overlap are listed apart.

| h k l | d (Å) | 2θ (°) | Equivalents | X-ray F (electrons) | X-ray strength (strongest = 100) | Neutron F (fm) | Neutron strength (strongest = 100) |
| --- | --- | --- | --- | --- | --- | --- | --- |
| 0 0 1 | 17.2501 | 5.12 | 2 | 84.2 | 100.0 | 18.4 | 100.0 |
| 0 1 0 | 8.7170 | 10.14 | 2 | 26.2 | 2.5 | 12.2 | 11.2 |
| 0 0 2 | 8.6251 | 10.25 | 2 | 14.7 | 0.8 | 16.1 | 19.0 |
| 0 1 −1 | 8.6211 | 10.25 | 2 | 68.9 | 16.6 | 17.5 | 22.4 |
| 0 1 1 | 7.1452 | 12.38 | 2 | 48.6 | 5.6 | 11.6 | 6.8 |
| 0 1 −2 | 6.9894 | 12.65 | 2 | 85.6 | 16.7 | 27.5 | 36.7 |
| 0 0 3 | 5.7500 | 15.40 | 2 | 8.6 | 0.1 | 16.6 | 9.1 |
| 1 0 0 | 5.7047 | 15.52 | 2 | 45.5 | 3.1 | 14.0 | 6.4 |
| 1 −1 0 | 5.6921 | 15.56 | 2 | 47.4 | 3.4 | 16.9 | 9.2 |
| 1 −1 1 | 5.5398 | 15.99 | 2 | 111.5 | 17.6 | 16.8 | 8.6 |
| 1 0 −1 | 5.5332 | 16.00 | 2 | 104.6 | 15.5 | 9.9 | 3.0 |
| 0 1 2 | 5.5270 | 16.02 | 2 | 68.3 | 6.6 | 9.9 | 3.0 |
| 0 1 −3 | 5.4068 | 16.38 | 2 | 70.7 | 6.7 | 20.5 | 12.2 |
| 1 0 1 | 5.3063 | 16.69 | 2 | 36.7 | 1.7 | 14.0 | 5.5 |
| −1 1 1 | 5.2804 | 16.78 | 2 | 70.3 | 6.3 | 35.8 | 35.7 |
| 1 −1 2 | 4.9370 | 17.95 | 2 | 79.3 | 7.0 | 1.9 | 0.1 |
| 1 0 −2 | 4.9197 | 18.02 | 2 | 59.0 | 3.9 | 25.3 | 15.5 |
| 1 0 2 | 4.6115 | 19.23 | 2 | 66.1 | 4.2 | 17.0 | 6.1 |
| 0 2 −1 | 4.4780 | 19.81 | 2 | 94.7 | 8.2 | 30.7 | 19.0 |
| 0 1 3 | 4.3600 | 20.35 | 2 | 77.6 | 5.2 | 11.4 | 2.5 |
| 0 2 0 | 4.3585 | 20.36 | 2 | 54.7 | 2.6 | 28.7 | 15.7 |
| 0 0 4 | 4.3125 | 20.58 | 2 | 81.9 | 5.7 | 12.7 | 3.0 |
| 1 1 −1 | 4.2341 | 20.96 | 2 | 127.7 | 13.2 | 43.0 | 33.2 |
| 1 1 0 | 4.1918 | 21.18 | 2 | 79.6 | 5.0 | 24.3 | 10.4 |
| 1 −2 0 | 4.1768 | 21.26 | 2 | 75.8 | 4.5 | 32.6 | 18.6 |
| 0 2 1 | 4.0117 | 22.14 | 2 | 35.6 | 0.9 | 18.1 | 5.3 |
| 0 2 −3 | 3.9378 | 22.56 | 2 | 87.8 | 5.4 | 25.0 | 9.8 |
| 1 1 1 | 3.9294 | 22.61 | 2 | 153.6 | 16.4 | 47.2 | 34.5 |
| 1 0 3 | 3.9147 | 22.70 | 2 | 172.2 | 20.4 | 39.6 | 24.2 |
| −1 2 1 | 3.9107 | 22.72 | 2 | 159.9 | 17.6 | 58.0 | 51.7 |
| −1 1 3 | 3.8917 | 22.83 | 2 | 184.8 | 23.2 | 39.9 | 24.3 |
| 1 −2 3 | 3.6899 | 24.10 | 2 | 184.3 | 20.6 | 59.0 | 47.8 |
| 1 1 −3 | 3.6841 | 24.14 | 2 | 176.5 | 18.8 | 64.9 | 57.7 |
| 1 −1 4 | 3.5789 | 24.86 | 2 | 9.8 | 0.1 | 20.1 | 5.2 |
| 1 0 −4 | 3.5626 | 24.97 | 2 | 11.7 | 0.1 | 21.2 | 5.8 |
| 0 1 4 | 3.5535 | 25.04 | 2 | 67.5 | 2.6 | 22.3 | 6.3 |
| 0 1 −5 | 3.4955 | 25.46 | 2 | 143.1 | 11.1 | 33.3 | 13.7 |
| 0 2 −4 | 3.4947 | 25.47 | 2 | 226.1 | 27.6 | 59.8 | 44.1 |
| 0 0 5 | 3.4500 | 25.80 | 2 | 100.2 | 5.3 | 18.0 | 3.9 |
| 1 0 4 | 3.3296 | 26.75 | 2 | 347.4 | 58.8 | 93.6 | 98.5 |
| −1 1 4 | 3.3115 | 26.90 | 2 | 307.3 | 45.4 | 87.4 | 85.0 |
| 1 −2 4 | 3.2922 | 27.06 | 2 | 147.6 | 10.4 | 47.8 | 25.1 |
| 1 1 −4 | 3.2842 | 27.13 | 2 | 135.0 | 8.6 | 36.4 | 14.5 |
| 1 1 3 | 3.1523 | 28.29 | 2 | 152.4 | 10.0 | 30.1 | 9.2 |
| 0 2 3 | 3.1422 | 28.38 | 2 | 122.1 | 6.4 | 33.4 | 11.2 |
| −1 2 3 | 3.1360 | 28.44 | 2 | 221.4 | 21.0 | 59.8 | 35.8 |
| 1 2 −1 | 3.0828 | 28.94 | 2 | 54.1 | 1.2 | 38.5 | 14.3 |
| 1 −3 1 | 3.0760 | 29.00 | 2 | 45.4 | 0.8 | 44.6 | 19.2 |
| 0 2 −5 | 3.0716 | 29.05 | 2 | 95.1 | 3.7 | 22.7 | 4.9 |
| 1 −1 5 | 3.0617 | 29.14 | 2 | 262.3 | 27.9 | 72.1 | 49.7 |
| 1 0 −5 | 3.0484 | 29.27 | 2 | 266.2 | 28.5 | 61.7 | 36.0 |
| 1 2 −2 | 3.0465 | 29.29 | 2 | 258.0 | 26.7 | 76.8 | 55.8 |
| 1 −3 2 | 3.0430 | 29.33 | 2 | 263.9 | 27.9 | 61.6 | 35.9 |
| 1 2 0 | 3.0231 | 29.52 | 2 | 264.4 | 27.6 | 72.9 | 49.6 |
| 2 −1 0 | 3.0148 | 29.61 | 2 | 463.5 | 84.3 | 102.0 | 96.6 |
| 1 −3 0 | 3.0138 | 29.62 | 2 | 242.5 | 23.1 | 58.1 | 31.3 |
| 0 1 5 | 2.9813 | 29.95 | 2 | 85.2 | 2.8 | 34.4 | 10.7 |
| 0 3 −2 | 2.9684 | 30.08 | 2 | 187.8 | 13.4 | 12.3 | 1.4 |
| 0 1 −6 | 2.9393 | 30.39 | 2 | 134.2 | 6.7 | 38.9 | 13.3 |
| 1 −2 5 | 2.9135 | 30.66 | 2 | 123.0 | 5.5 | 36.4 | 11.5 |
| 0 3 0 | 2.9057 | 30.75 | 2 | 121.4 | 5.3 | 19.5 | 3.3 |
| 1 1 −5 | 2.9054 | 30.75 | 2 | 182.0 | 12.0 | 42.9 | 15.9 |
| 0 3 −3 | 2.8737 | 31.10 | 2 | 188.2 | 12.5 | 26.8 | 6.1 |
| 1 0 5 | 2.8645 | 31.20 | 2 | 53.6 | 1.0 | 32.6 | 9.0 |
| −1 1 5 | 2.8504 | 31.36 | 2 | 68.9 | 1.6 | 41.6 | 14.4 |
| 2 0 −1 | 2.8465 | 31.40 | 2 | 74.6 | 1.9 | 30.5 | 7.7 |
| 2 −2 1 | 2.8451 | 31.42 | 2 | 67.9 | 1.6 | 30.8 | 7.9 |
| 1 1 4 | 2.7880 | 32.08 | 2 | 60.2 | 1.2 | 37.8 | 11.4 |
| 2 −2 2 | 2.7699 | 32.29 | 2 | 92.7 | 2.8 | 37.2 | 10.9 |
| 0 3 1 | 2.7629 | 32.38 | 2 | 146.8 | 7.0 | 7.0 | 0.4 |
| 0 2 −6 | 2.7034 | 33.11 | 2 | 133.1 | 5.5 | 21.0 | 3.3 |
| 2 0 2 | 2.6532 | 33.76 | 2 | 47.3 | 0.7 | 28.3 | 5.8 |
| −2 2 2 | 2.6402 | 33.93 | 2 | 64.8 | 1.2 | 27.2 | 5.3 |
| 2 0 −3 | 2.6298 | 34.07 | 2 | 55.7 | 0.9 | 45.0 | 14.5 |
| 0 3 2 | 2.5796 | 34.75 | 2 | 255.9 | 18.2 | 48.6 | 16.3 |
| 0 1 −7 | 2.5289 | 35.47 | 2 | 208.8 | 11.6 | 30.0 | 6.0 |
| 0 3 −5 | 2.5281 | 35.48 | 2 | 132.5 | 4.7 | 7.8 | 0.4 |
| 2 −3 0 | 2.4753 | 36.26 | 2 | 60.1 | 0.9 | 31.7 | 6.4 |
| 0 0 7 | 2.4643 | 36.43 | 2 | 73.6 | 1.4 | 45.2 | 12.9 |
| 0 2 5 | 2.4447 | 36.73 | 2 | 223.2 | 12.3 | 31.8 | 6.3 |
| 1 −4 2 | 2.3508 | 38.26 | 2 | 46.0 | 0.5 | 38.6 | 8.6 |
| 1 −4 3 | 2.3129 | 38.91 | 2 | 71.2 | 1.1 | 36.2 | 7.3 |
| 2 −3 4 | 2.2846 | 39.41 | 2 | 171.8 | 6.2 | 46.8 | 12.0 |
| 2 1 −4 | 2.2809 | 39.48 | 2 | 188.4 | 7.4 | 27.1 | 4.0 |
| 2 0 −5 | 2.2783 | 39.52 | 2 | 145.9 | 4.5 | 21.9 | 2.6 |
| 0 1 7 | 2.2400 | 40.23 | 2 | 127.0 | 3.2 | 29.2 | 4.5 |
| 1 3 1 | 2.2237 | 40.54 | 2 | 159.5 | 5.0 | 38.6 | 7.8 |
| −1 4 1 | 2.2173 | 40.66 | 2 | 158.2 | 4.9 | 34.7 | 6.2 |
| 0 1 −8 | 2.2156 | 40.69 | 2 | 115.6 | 2.6 | 36.7 | 6.9 |
| 0 2 6 | 2.1800 | 41.38 | 2 | 89.0 | 1.5 | 30.3 | 4.6 |
| 0 4 −4 | 2.1553 | 41.88 | 2 | 137.5 | 3.5 | 38.8 | 7.4 |
| 1 3 2 | 2.1179 | 42.66 | 2 | 115.3 | 2.3 | 35.5 | 6.0 |
| −1 4 2 | 2.1114 | 42.79 | 2 | 112.7 | 2.2 | 31.2 | 4.6 |
| 2 −4 3 | 2.0793 | 43.49 | 2 | 170.1 | 4.9 | 32.6 | 4.9 |
| 0 4 −5 | 2.0705 | 43.68 | 2 | 130.3 | 2.8 | 43.5 | 8.6 |
| 2 1 4 | 2.0431 | 44.30 | 2 | 70.5 | 0.8 | 33.2 | 4.9 |
| −2 4 1 | 2.0326 | 44.54 | 2 | 128.7 | 2.7 | 37.2 | 6.1 |
| 2 −3 6 | 2.0157 | 44.93 | 2 | 96.3 | 1.5 | 39.3 | 6.7 |
| −1 1 8 | 1.9647 | 46.17 | 2 | 28.0 | 0.1 | 35.1 | 5.1 |
| 2 2 2 | 1.9647 | 46.17 | 2 | 223.5 | 7.4 | 55.4 | 12.7 |
| 0 2 7 | 1.9603 | 46.28 | 2 | 163.9 | 3.9 | 50.2 | 10.4 |
| −2 4 2 | 1.9553 | 46.40 | 2 | 180.7 | 4.8 | 32.9 | 4.5 |
| 2 −2 7 | 1.9420 | 46.74 | 2 | 186.9 | 5.0 | 52.7 | 11.3 |
| 2 0 −7 | 1.9331 | 46.97 | 2 | 139.3 | 2.8 | 34.6 | 4.8 |
| 0 2 −9 | 1.9257 | 47.16 | 2 | 76.0 | 0.8 | 39.7 | 6.3 |
| 0 0 9 | 1.9167 | 47.39 | 2 | 242.0 | 8.1 | 59.8 | 14.1 |
| 2 1 5 | 1.9044 | 47.72 | 2 | 197.0 | 5.3 | 31.1 | 3.8 |
| −2 3 5 | 1.8934 | 48.01 | 2 | 161.7 | 3.5 | 37.8 | 5.5 |
| 1 −5 2 | 1.8890 | 48.13 | 2 | 124.9 | 2.1 | 42.3 | 6.9 |
| 3 0 1 | 1.8758 | 48.49 | 2 | 92.7 | 1.1 | 53.2 | 10.8 |
| −3 3 1 | 1.8697 | 48.66 | 2 | 109.2 | 1.6 | 43.4 | 7.1 |
| 3 −3 3 | 1.8466 | 49.31 | 2 | 123.9 | 2.0 | 39.4 | 5.7 |
| 3 0 −3 | 1.8444 | 49.37 | 2 | 111.8 | 1.6 | 51.9 | 9.9 |
| 0 3 6 | 1.8423 | 49.43 | 2 | 67.2 | 0.6 | 35.9 | 4.8 |
| 0 3 −9 | 1.8023 | 50.61 | 2 | 43.8 | 0.2 | 39.9 | 5.6 |
| 3 −1 4 | 1.7982 | 50.73 | 2 | 251.1 | 7.5 | 63.0 | 14.0 |
| 0 5 −2 | 1.7909 | 50.95 | 2 | 174.2 | 3.6 | 37.7 | 5.0 |
| −3 2 4 | 1.7896 | 50.99 | 2 | 170.1 | 3.4 | 60.1 | 12.6 |
| 1 −3 9 | 1.7893 | 51.00 | 2 | 160.6 | 3.0 | 44.2 | 6.8 |
| 1 2 −9 | 1.7857 | 51.11 | 2 | 152.2 | 2.7 | 46.0 | 7.4 |
| 2 2 4 | 1.7751 | 51.44 | 2 | 79.8 | 0.7 | 39.9 | 5.5 |
| 1 −4 8 | 1.7745 | 51.45 | 2 | 194.6 | 4.4 | 51.3 | 9.1 |
| 1 3 −8 | 1.7724 | 51.52 | 2 | 176.5 | 3.6 | 38.7 | 5.1 |
| −3 3 3 | 1.7601 | 51.91 | 2 | 199.1 | 4.5 | 42.3 | 6.1 |
| 2 3 −4 | 1.7539 | 52.10 | 2 | 119.1 | 1.6 | 39.4 | 5.2 |
| 2 −5 4 | 1.7527 | 52.14 | 2 | 104.7 | 1.2 | 39.0 | 5.1 |
| 3 −2 5 | 1.7520 | 52.17 | 2 | 165.7 | 3.1 | 37.0 | 4.6 |
| 3 1 −2 | 1.7473 | 52.32 | 2 | 163.2 | 3.0 | 42.1 | 5.9 |
| 3 −4 2 | 1.7453 | 52.38 | 2 | 171.6 | 3.3 | 43.0 | 6.2 |
| −3 1 5 | 1.7445 | 52.41 | 2 | 166.7 | 3.1 | 52.9 | 9.4 |
| 3 1 0 | 1.7440 | 52.42 | 2 | 187.2 | 3.9 | 51.0 | 8.7 |
| −1 3 7 | 1.7430 | 52.46 | 2 | 168.6 | 3.1 | 50.3 | 8.4 |
| 2 2 −7 | 1.7423 | 52.48 | 2 | 77.9 | 0.7 | 47.4 | 7.5 |
| 3 0 −5 | 1.7171 | 53.31 | 2 | 164.1 | 2.9 | 38.9 | 4.9 |
| 1 −1 10 | 1.6890 | 54.27 | 2 | 143.5 | 2.1 | 40.5 | 5.2 |
| 0 4 5 | 1.6762 | 54.72 | 2 | 116.8 | 1.4 | 42.3 | 5.6 |
| 1 4 3 | 1.6559 | 55.45 | 2 | 141.6 | 2.0 | 46.4 | 6.6 |
| −1 5 3 | 1.6517 | 55.60 | 2 | 142.5 | 2.0 | 43.3 | 5.7 |
| 2 −5 6 | 1.6489 | 55.70 | 2 | 134.0 | 1.7 | 45.3 | 6.2 |
| −2 3 7 | 1.6389 | 56.07 | 2 | 153.7 | 2.2 | 45.6 | 6.2 |
| 2 −1 9 | 1.6215 | 56.72 | 2 | 218.7 | 4.4 | 52.8 | 8.2 |
| −1 1 10 | 1.6152 | 56.97 | 2 | 161.2 | 2.4 | 52.5 | 8.1 |
| −2 1 9 | 1.6134 | 57.04 | 2 | 178.4 | 2.9 | 49.1 | 7.0 |
| 2 3 3 | 1.6098 | 57.18 | 2 | 91.8 | 0.8 | 39.1 | 4.5 |
| −2 5 3 | 1.6026 | 57.46 | 2 | 155.7 | 2.2 | 57.9 | 9.7 |
| 2 4 −2 | 1.5414 | 59.96 | 2 | 148.5 | 1.8 | 44.3 | 5.3 |
| 2 −6 2 | 1.5380 | 60.11 | 2 | 137.9 | 1.5 | 42.5 | 4.9 |
| 4 −2 0 | 1.5074 | 61.46 | 2 | 248.5 | 4.8 | 47.9 | 6.0 |
| 0 6 −1 | 1.4765 | 62.90 | 2 | 173.1 | 2.2 | 51.8 | 6.8 |
| 1 5 2 | 1.4558 | 63.89 | 2 | 127.8 | 1.2 | 43.3 | 4.6 |

### Limits

As a test, six supercells were drawn from the harmonic phonons' own distribution of displacements, with zero-point motion. This is the rms force that the harmonic constants miss in them, as a share of the whole, at the first of 100, 300 and 600 K where it passes 40%. A large share need not shift an element's mean frequency much.

| T (K) | All atoms of S6 | H | Ca | Rb | Sn |
| --- | --- | --- | --- | --- | --- |
| 100 | 83% | 91% | 41% | 52% | 38% |

Texture, absorption, anomalous scattering and diffuse scattering are left out. In S6 83% of the rms force at 100 K isn't harmonic, so its values at that temperature and above are rough. No separate long-range electric term is added to the phonons, so the splitting of longitudinal from transverse optical modes is missing at Γ and rough near it. Ordinary hydrogen gives neutrons a large incoherent background, and the deuteride's strengths would differ.

The expansion behind the warm cell proved to hang on the size of the strains used to find it, so that cell and its lines' angles are rough.

## Local structure and the atoms' vibrations of polymorph S6

The phonons here are calculated in the learned interatomic potential that was used for the structure search.

Total scattering and X-ray absorption fine structure see distances between atoms, blurred by vibration. Neighbours tend to move together, so the blur is less than their separate motions would give. For two atoms joined by the unit vector d, the mean square relative displacement is σ² = d·U₁·d + d·U₂·d − 2⟨(d·u₁)(d·u₂)⟩, where U is an atom's own mean square displacement and the last term is summed over all the phonons with their phases.

### Polymorph S6

The phonons are the learned potential's, from a supercell of 360 atoms and a mesh of 12×8×4 wave vectors. Distances are those of its static structure, with no thermal expansion.

#### Near contacts

Each row is a set of contacts that symmetry makes equal, in the first shell of its two elements. Two elements are listed if their shortest distance is within 1.25 times the larger of their nearest-neighbour distances. A shell ends at the widest gap in their distances that begins within 1.35 times the shortest. σ² is in Å². The last column is the share of the two atoms' separate motion at 300 K that their moving together removes.

| Pair | Length (Å) | In the primitive cell | σ² at 20 K | σ² at 100 K | σ² at 200 K | σ² at 300 K | σ² at 450 K | σ² at 600 K | Correlation |
| --- | --- | --- | --- | --- | --- | --- | --- | --- | --- |
| H–H | 0.749 | 1 | 0.0078 | 0.0078 | 0.0078 | 0.0078 | 0.0078 | 0.0078 | 98% |
| H–H | 0.749 | 1 | 0.0078 | 0.0078 | 0.0078 | 0.0078 | 0.0078 | 0.0078 | 96% |
| Ca–H | 2.181 | 1 | 0.0146 | 0.0148 | 0.0154 | 0.0161 | 0.0177 | 0.0198 | 64% |
| Ca–H | 2.181 | 1 | 0.0165 | 0.0168 | 0.0173 | 0.0182 | 0.0202 | 0.0228 | 69% |
| Ca–H | 2.195 | 1 | 0.0179 | 0.0184 | 0.0193 | 0.0206 | 0.0235 | 0.0271 | 72% |
| Ca–H | 2.200 | 1 | 0.0159 | 0.0162 | 0.0171 | 0.0183 | 0.0207 | 0.0236 | 62% |
| Ca–H | 2.203 | 1 | 0.0167 | 0.0169 | 0.0175 | 0.0183 | 0.0204 | 0.0231 | 67% |
| Ca–H | 2.209 | 1 | 0.0151 | 0.0153 | 0.0160 | 0.0168 | 0.0186 | 0.0209 | 64% |
| Ca–H | 2.220 | 1 | 0.0180 | 0.0183 | 0.0191 | 0.0204 | 0.0232 | 0.0268 | 81% |
| Ca–H | 2.220 | 1 | 0.0174 | 0.0179 | 0.0189 | 0.0203 | 0.0231 | 0.0266 | 64% |
| Ca–H | 2.223 | 1 | 0.0180 | 0.0181 | 0.0184 | 0.0190 | 0.0208 | 0.0234 | 64% |
| Ca–H | 2.231 | 1 | 0.0182 | 0.0184 | 0.0187 | 0.0194 | 0.0213 | 0.0241 | 69% |
| Ca–H | 2.233 | 1 | 0.0178 | 0.0180 | 0.0184 | 0.0191 | 0.0211 | 0.0239 | 65% |
| Ca–H | 2.235 | 1 | 0.0185 | 0.0187 | 0.0190 | 0.0198 | 0.0219 | 0.0249 | 62% |
| Ca–H | 2.242 | 1 | 0.0173 | 0.0176 | 0.0185 | 0.0198 | 0.0224 | 0.0258 | 65% |
| Ca–H | 2.264 | 1 | 0.0172 | 0.0175 | 0.0184 | 0.0197 | 0.0224 | 0.0258 | 62% |
| Ca–H | 2.269 | 1 | 0.0195 | 0.0198 | 0.0206 | 0.0218 | 0.0248 | 0.0286 | 82% |
| Ca–H | 2.272 | 1 | 0.0191 | 0.0198 | 0.0210 | 0.0227 | 0.0263 | 0.0308 | 70% |
| Ca–H | 2.280 | 1 | 0.0191 | 0.0194 | 0.0200 | 0.0210 | 0.0236 | 0.0271 | 61% |
| Ca–H | 2.293 | 1 | 0.0200 | 0.0202 | 0.0208 | 0.0219 | 0.0248 | 0.0286 | 60% |
| Ca–H | 2.294 | 1 | 0.0204 | 0.0208 | 0.0219 | 0.0235 | 0.0271 | 0.0317 | 59% |
| Ca–H | 2.306 | 1 | 0.0204 | 0.0206 | 0.0211 | 0.0222 | 0.0252 | 0.0291 | 58% |
| Ca–H | 2.307 | 1 | 0.0215 | 0.0217 | 0.0225 | 0.0239 | 0.0274 | 0.0321 | 58% |
| Ca–H | 2.314 | 1 | 0.0215 | 0.0218 | 0.0226 | 0.0242 | 0.0279 | 0.0328 | 55% |
| Ca–H | 2.319 | 1 | 0.0220 | 0.0225 | 0.0237 | 0.0258 | 0.0303 | 0.0359 | 55% |
| Ca–H | 2.327 | 1 | 0.0212 | 0.0218 | 0.0232 | 0.0254 | 0.0300 | 0.0356 | 56% |
| Ca–H | 2.346 | 1 | 0.0214 | 0.0223 | 0.0242 | 0.0268 | 0.0320 | 0.0383 | 54% |
| Ca–H | 2.352 | 1 | 0.0225 | 0.0229 | 0.0240 | 0.0260 | 0.0305 | 0.0362 | 60% |
| Ca–H | 2.397 | 1 | 0.0255 | 0.0274 | 0.0307 | 0.0354 | 0.0442 | 0.0543 | 52% |
| Ca–H | 2.401 | 1 | 0.0250 | 0.0254 | 0.0269 | 0.0296 | 0.0355 | 0.0427 | 58% |
| Ca–H | 2.422 | 1 | 0.0276 | 0.0295 | 0.0333 | 0.0389 | 0.0493 | 0.0611 | 57% |
| Ca–H | 2.432 | 1 | 0.0277 | 0.0298 | 0.0346 | 0.0412 | 0.0530 | 0.0661 | 45% |
| Ca–H | 2.440 | 1 | 0.0248 | 0.0268 | 0.0305 | 0.0353 | 0.0442 | 0.0544 | 56% |
| Ca–H | 2.458 | 1 | 0.0254 | 0.0261 | 0.0283 | 0.0317 | 0.0387 | 0.0469 | 47% |
| Ca–H | 2.490 | 1 | 0.0299 | 0.0329 | 0.0389 | 0.0470 | 0.0613 | 0.0770 | 31% |
| Ca–H | 2.605 | 1 | 0.0493 | 0.0918 | 0.1527 | 0.2168 | 0.3155 | 0.4159 | −18% |
| Rb–H | 2.719 | 1 | 0.0269 | 0.0280 | 0.0303 | 0.0342 | 0.0421 | 0.0513 | 60% |
| Rb–H | 2.746 | 1 | 0.0247 | 0.0260 | 0.0286 | 0.0322 | 0.0394 | 0.0479 | 54% |
| Rb–H | 2.778 | 1 | 0.0251 | 0.0276 | 0.0319 | 0.0372 | 0.0470 | 0.0580 | 49% |
| Rb–H | 2.785 | 1 | 0.0266 | 0.0297 | 0.0354 | 0.0429 | 0.0559 | 0.0702 | 57% |
| Rb–H | 2.811 | 1 | 0.0260 | 0.0299 | 0.0367 | 0.0448 | 0.0586 | 0.0737 | 52% |
| Rb–H | 2.825 | 1 | 0.0307 | 0.0321 | 0.0371 | 0.0445 | 0.0579 | 0.0726 | 41% |
| Rb–H | 2.858 | 1 | 0.0269 | 0.0291 | 0.0336 | 0.0396 | 0.0504 | 0.0626 | 39% |
| Rb–H | 2.863 | 1 | 0.0362 | 0.0388 | 0.0461 | 0.0565 | 0.0751 | 0.0953 | 36% |
| Rb–H | 2.866 | 1 | 0.0256 | 0.0300 | 0.0378 | 0.0472 | 0.0630 | 0.0798 | 34% |
| Rb–H | 2.867 | 1 | 0.0355 | 0.0402 | 0.0519 | 0.0664 | 0.0907 | 0.1163 | 60% |
| Rb–H | 2.883 | 1 | 0.0273 | 0.0301 | 0.0355 | 0.0423 | 0.0545 | 0.0680 | 31% |
| Rb–H | 2.889 | 1 | 0.0219 | 0.0258 | 0.0324 | 0.0395 | 0.0514 | 0.0642 | 38% |
| Rb–H | 2.897 | 1 | 0.0316 | 0.0357 | 0.0444 | 0.0554 | 0.0741 | 0.0942 | 65% |
| Rb–H | 2.899 | 1 | 0.0314 | 0.0341 | 0.0397 | 0.0476 | 0.0620 | 0.0778 | 43% |
| Rb–H | 2.906 | 1 | 0.0249 | 0.0275 | 0.0323 | 0.0383 | 0.0488 | 0.0606 | 36% |
| Rb–H | 2.918 | 1 | 0.0266 | 0.0325 | 0.0422 | 0.0536 | 0.0725 | 0.0924 | 40% |
| Rb–H | 2.930 | 1 | 0.0347 | 0.0381 | 0.0466 | 0.0581 | 0.0779 | 0.0992 | 40% |
| Rb–H | 2.944 | 1 | 0.0336 | 0.0377 | 0.0454 | 0.0557 | 0.0740 | 0.0938 | 40% |
| Rb–H | 2.946 | 1 | 0.0293 | 0.0358 | 0.0471 | 0.0604 | 0.0824 | 0.1056 | 41% |
| Rb–H | 2.948 | 1 | 0.0320 | 0.0377 | 0.0475 | 0.0594 | 0.0797 | 0.1015 | 44% |
| Rb–H | 2.950 | 1 | 0.0338 | 0.0389 | 0.0480 | 0.0595 | 0.0797 | 0.1014 | 35% |
| Rb–H | 2.955 | 1 | 0.0345 | 0.0385 | 0.0477 | 0.0597 | 0.0803 | 0.1024 | 39% |
| Rb–H | 2.956 | 1 | 0.0348 | 0.0380 | 0.0456 | 0.0561 | 0.0745 | 0.0945 | 43% |
| Rb–H | 2.959 | 1 | 0.0401 | 0.0431 | 0.0510 | 0.0629 | 0.0842 | 0.1073 | 39% |
| Rb–H | 2.966 | 1 | 0.0290 | 0.0366 | 0.0488 | 0.0629 | 0.0859 | 0.1101 | 36% |
| Rb–H | 2.967 | 1 | 0.0325 | 0.0360 | 0.0431 | 0.0525 | 0.0693 | 0.0876 | 36% |
| Rb–H | 2.971 | 1 | 0.0377 | 0.0427 | 0.0547 | 0.0700 | 0.0956 | 0.1227 | 46% |
| Rb–H | 2.975 | 1 | 0.0313 | 0.0413 | 0.0574 | 0.0758 | 0.1055 | 0.1363 | 24% |
| Rb–H | 2.982 | 1 | 0.0501 | 0.0554 | 0.0729 | 0.0955 | 0.1330 | 0.1724 | 47% |
| Rb–H | 2.982 | 1 | 0.0339 | 0.0394 | 0.0490 | 0.0612 | 0.0822 | 0.1048 | 39% |
| Rb–H | 2.987 | 1 | 0.0228 | 0.0289 | 0.0385 | 0.0488 | 0.0655 | 0.0830 | 29% |
| Rb–H | 2.991 | 1 | 0.0332 | 0.0393 | 0.0503 | 0.0639 | 0.0867 | 0.1109 | 31% |
| Rb–H | 3.000 | 1 | 0.0481 | 0.0532 | 0.0677 | 0.0875 | 0.1210 | 0.1563 | 47% |
| Rb–H | 3.017 | 1 | 0.0507 | 0.0565 | 0.0731 | 0.0954 | 0.1328 | 0.1720 | 60% |
| Rb–H | 3.022 | 1 | 0.0347 | 0.0402 | 0.0500 | 0.0625 | 0.0841 | 0.1073 | 28% |
| Rb–H | 3.022 | 1 | 0.0263 | 0.0305 | 0.0376 | 0.0459 | 0.0602 | 0.0757 | 33% |
| Rb–H | 3.027 | 1 | 0.0338 | 0.0395 | 0.0494 | 0.0618 | 0.0831 | 0.1059 | 35% |
| Rb–H | 3.027 | 1 | 0.0252 | 0.0350 | 0.0503 | 0.0671 | 0.0935 | 0.1207 | 22% |
| Rb–H | 3.028 | 1 | 0.0489 | 0.0526 | 0.0670 | 0.0865 | 0.1195 | 0.1543 | 43% |
| Rb–H | 3.054 | 1 | 0.0428 | 0.0494 | 0.0642 | 0.0832 | 0.1148 | 0.1481 | 19% |
| Rb–H | 3.060 | 1 | 0.0397 | 0.0460 | 0.0585 | 0.0746 | 0.1019 | 0.1310 | 26% |
| Rb–H | 3.065 | 1 | 0.0360 | 0.0432 | 0.0555 | 0.0708 | 0.0964 | 0.1237 | 29% |
| Rb–H | 3.077 | 1 | 0.0310 | 0.0361 | 0.0453 | 0.0566 | 0.0757 | 0.0962 | 27% |
| Rb–H | 3.083 | 1 | 0.0399 | 0.0481 | 0.0647 | 0.0847 | 0.1175 | 0.1519 | 32% |
| Rb–H | 3.083 | 1 | 0.0262 | 0.0308 | 0.0389 | 0.0481 | 0.0635 | 0.0801 | 31% |
| Rb–H | 3.084 | 1 | 0.0418 | 0.0515 | 0.0694 | 0.0912 | 0.1270 | 0.1645 | 22% |
| Rb–H | 3.092 | 1 | 0.0412 | 0.0514 | 0.0697 | 0.0916 | 0.1276 | 0.1652 | 21% |
| Rb–H | 3.099 | 1 | 0.0647 | 0.0720 | 0.0995 | 0.1345 | 0.1912 | 0.2500 | 34% |
| Rb–H | 3.112 | 1 | 0.0390 | 0.0459 | 0.0591 | 0.0757 | 0.1038 | 0.1335 | 27% |
| Rb–H | 3.119 | 1 | 0.0274 | 0.0357 | 0.0487 | 0.0630 | 0.0861 | 0.1103 | 31% |
| Rb–H | 3.142 | 1 | 0.0574 | 0.0640 | 0.0877 | 0.1177 | 0.1665 | 0.2171 | 45% |
| Rb–H | 3.153 | 1 | 0.0372 | 0.0433 | 0.0556 | 0.0712 | 0.0972 | 0.1248 | 26% |
| Rb–H | 3.154 | 1 | 0.0414 | 0.0560 | 0.0795 | 0.1063 | 0.1496 | 0.1945 | 16% |
| Rb–H | 3.177 | 1 | 0.0442 | 0.0546 | 0.0734 | 0.0963 | 0.1343 | 0.1741 | 11% |
| Rb–H | 3.203 | 1 | 0.0610 | 0.0815 | 0.1235 | 0.1712 | 0.2466 | 0.3238 | 14% |
| Rb–H | 3.205 | 1 | 0.0942 | 0.1963 | 0.3524 | 0.5149 | 0.7623 | 1.0114 | 0% |
| Rb–H | 3.207 | 1 | 0.0346 | 0.0454 | 0.0632 | 0.0834 | 0.1161 | 0.1501 | 14% |
| Rb–H | 3.235 | 1 | 0.0481 | 0.0631 | 0.0910 | 0.1234 | 0.1755 | 0.2292 | 13% |
| Rb–H | 3.235 | 1 | 0.0414 | 0.0544 | 0.0760 | 0.1009 | 0.1415 | 0.1838 | 3% |
| Rb–H | 3.251 | 1 | 0.0553 | 0.1341 | 0.2380 | 0.3449 | 0.5079 | 0.6725 | −16% |
| Rb–H | 3.255 | 1 | 0.0337 | 0.0569 | 0.0892 | 0.1229 | 0.1756 | 0.2294 | 12% |
| Rb–H | 3.269 | 1 | 0.0462 | 0.0575 | 0.0806 | 0.1080 | 0.1523 | 0.1982 | 24% |
| Rb–H | 3.311 | 1 | 0.0449 | 0.0691 | 0.1066 | 0.1475 | 0.2118 | 0.2776 | 8% |
| Rb–H | 3.325 | 1 | 0.0546 | 0.0692 | 0.0998 | 0.1359 | 0.1939 | 0.2536 | 15% |
| Rb–H | 3.389 | 1 | 0.0426 | 0.0651 | 0.0999 | 0.1379 | 0.1976 | 0.2588 | −4% |
| Rb–H | 3.424 | 1 | 0.0379 | 0.0860 | 0.1495 | 0.2143 | 0.3131 | 0.4130 | −15% |
| Rb–H | 3.425 | 1 | 0.0424 | 0.0669 | 0.1036 | 0.1435 | 0.2060 | 0.2700 | −6% |
| Rb–H | 3.426 | 1 | 0.0330 | 0.0652 | 0.1083 | 0.1525 | 0.2204 | 0.2894 | −7% |
| Rb–H | 3.469 | 1 | 0.0375 | 0.0492 | 0.0691 | 0.0917 | 0.1281 | 0.1661 | 10% |
| Rb–H | 3.482 | 1 | 0.0464 | 0.1087 | 0.1972 | 0.2878 | 0.4249 | 0.5627 | −19% |
| Rb–H | 3.518 | 1 | 0.0418 | 0.0539 | 0.0782 | 0.1069 | 0.1527 | 0.1998 | 11% |
| Rb–H | 3.530 | 1 | 0.0949 | 0.1968 | 0.3535 | 0.5164 | 0.7645 | 1.0144 | −11% |
| Rb–H | 3.559 | 1 | 0.0354 | 0.0682 | 0.1126 | 0.1584 | 0.2288 | 0.3005 | −25% |
| Rb–H | 3.580 | 1 | 0.0751 | 0.1106 | 0.1791 | 0.2551 | 0.3731 | 0.4928 | −6% |
| Rb–H | 3.654 | 1 | 0.0377 | 0.0913 | 0.1619 | 0.2333 | 0.3419 | 0.4515 | −17% |
| Sn–H | 1.786 | 1 | 0.0105 | 0.0105 | 0.0105 | 0.0106 | 0.0107 | 0.0111 | 84% |
| Sn–H | 1.791 | 1 | 0.0105 | 0.0105 | 0.0106 | 0.0106 | 0.0107 | 0.0111 | 89% |
| Sn–H | 1.793 | 1 | 0.0107 | 0.0107 | 0.0107 | 0.0107 | 0.0109 | 0.0113 | 85% |
| Sn–H | 1.795 | 1 | 0.0108 | 0.0108 | 0.0108 | 0.0108 | 0.0110 | 0.0114 | 88% |
| Sn–H | 1.797 | 1 | 0.0108 | 0.0108 | 0.0108 | 0.0109 | 0.0111 | 0.0115 | 89% |
| Sn–H | 1.809 | 1 | 0.0110 | 0.0110 | 0.0110 | 0.0111 | 0.0113 | 0.0117 | 87% |
| Sn–H | 1.809 | 1 | 0.0109 | 0.0109 | 0.0109 | 0.0110 | 0.0112 | 0.0117 | 81% |
| Sn–H | 1.828 | 1 | 0.0115 | 0.0115 | 0.0116 | 0.0118 | 0.0121 | 0.0128 | 83% |

Where a shell is narrow, a measurement sees its thermal σ² and the static variance of its lengths added together. By kind, and split at any gap of over 0.2 Å, these are:

| Pair | Contacts in the primitive cell | Mean length (Å) | Static variance (Å²) | Thermal σ² at 20 K (Å²) | At 300 K | Range of lengths (Å) | Range of σ² at 300 K |
| --- | --- | --- | --- | --- | --- | --- | --- |
| H–H | 2 | 0.749 | 0.0000 | 0.0078 | 0.0078 | 0.749 to 0.749 | 0.0078 to 0.0078 |
| Ca–H | 34 | 2.305 | 0.0099 | 0.0213 | 0.0302 | 2.181 to 2.605 | 0.0161 to 0.2168 |
| Rb–H | 75 | 3.088 | 0.0465 | 0.0388 | 0.1020 | 2.719 to 3.654 | 0.0322 to 0.5164 |
| Sn–H | 8 | 1.801 | 0.0002 | 0.0108 | 0.0109 | 1.786 to 1.828 | 0.0106 to 0.0118 |

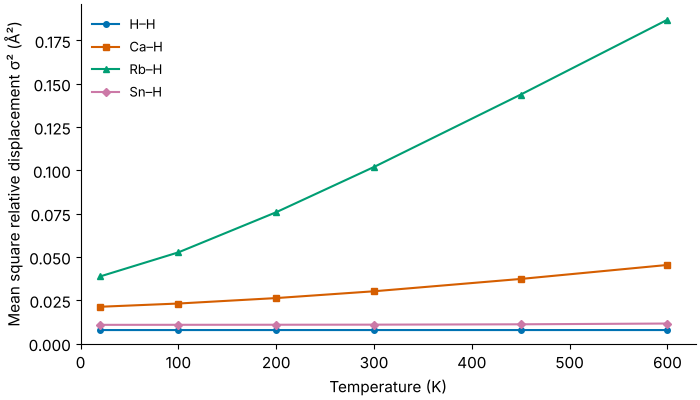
The mean σ² of each kind of near contact in S6. A stiff bond has a small value that rises slowly.

#### Pair distribution

Every pair within 13.5 Å adds a Gaussian of variance σ² at its distance. With ρᵢⱼ(r) the pairs of two elements per Å and per atom, each counted from both of its atoms, ρ the atoms per Å³ and w an element's weight, G(r) = Σ wᵢ·wⱼ·ρᵢⱼ(r)/(⟨w⟩²·r) − 4πr·ρ. Here ρ = 1/19.653. For X-rays w is taken as the atomic number. At 300 K, in 1/Å²:

| r (Å) | X-rays |
| --- | --- |
| 1.20 | −0.77 |
| 1.30 | −0.83 |
| 1.40 | −0.89 |
| 1.50 | −0.96 |
| 1.60 | −0.99 |
| 1.70 | −0.97 |
| 1.80 | −0.97 |
| 1.90 | −1.10 |
| 2.00 | −1.21 |
| 2.10 | −1.25 |
| 2.20 | −1.26 |
| 2.30 | −1.32 |
| 2.40 | −1.40 |
| 2.50 | −1.48 |
| 2.60 | −1.52 |
| 2.70 | −1.49 |
| 2.80 | −0.83 |
| 2.90 | 0.21 |
| 3.00 | −0.78 |
| 3.10 | −1.61 |
| 3.20 | −1.65 |
| 3.30 | −1.34 |
| 3.40 | −0.63 |
| 3.50 | 0.57 |
| 3.60 | 2.07 |
| 3.70 | 3.41 |
| 3.80 | 4.13 |
| 3.90 | 4.00 |
| 4.00 | 3.29 |
| 4.10 | 2.51 |
| 4.20 | 1.89 |
| 4.30 | 1.33 |
| 4.40 | 0.68 |
| 4.50 | −0.03 |
| 4.60 | −0.70 |
| 4.70 | −1.24 |
| 4.80 | −1.60 |
| 4.90 | −1.78 |
| 5.00 | −1.80 |
| 5.10 | −1.73 |
| 5.20 | −1.61 |
| 5.30 | −1.45 |
| 5.40 | −1.25 |
| 5.50 | −1.02 |
| 5.60 | −0.76 |
| 5.70 | −0.46 |
| 5.80 | −0.12 |
| 5.90 | 0.20 |
| 6.00 | 0.40 |
| 6.10 | 0.44 |
| 6.20 | 0.40 |
| 6.30 | 0.34 |
| 6.40 | 0.24 |
| 6.50 | 0.16 |
| 6.60 | 0.20 |
| 6.70 | 0.45 |
| 6.80 | 0.84 |
| 6.90 | 1.24 |
| 7.00 | 1.53 |
| 7.10 | 1.62 |
| 7.20 | 1.49 |
| 7.30 | 1.17 |
| 7.40 | 0.75 |
| 7.50 | 0.35 |
| 7.60 | 0.03 |
| 7.70 | −0.19 |
| 7.80 | −0.31 |
| 7.90 | −0.40 |
| 8.00 | −0.54 |

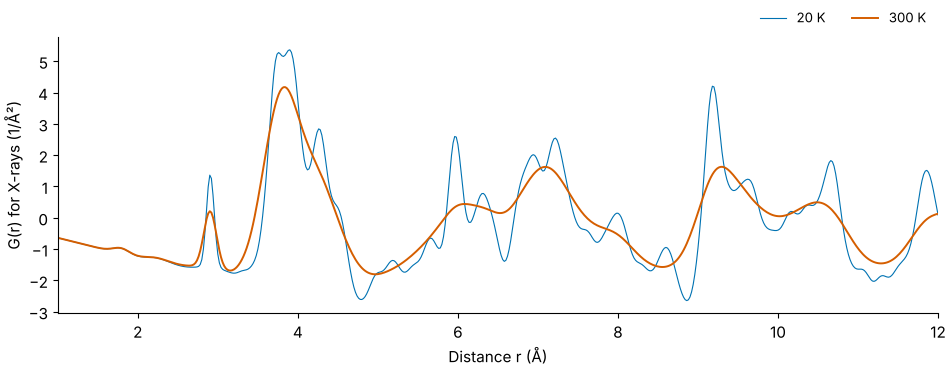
The reduced pair distribution function of S6 at 20 and 300 K, weighted for X-rays. The peaks' widths come from harmonic vibration alone, with no instrument's blur.

#### Kinetic energies and isotopes

An atom's kinetic energy K is half of its share of every mode's energy, and its mean force constant is its mass times its mean square angular frequency. K exceeds the classical 3kT/2 by an amount that, when hot, goes as the force constant over the mass, so among one element's sites the stiffest draws the heavy isotopes most. Modes too soft to count elsewhere are given their classical energy here. For a nominal isotope one unit heavier than the element's mean mass m, whether or not it has one, ln β = (K/kT − 3/2)/(m + 1), to first order in the mass. For the first site below at 300 K that is (106.911/25.852 − 1.5)/(1.01 + 1) = 1312.49×10⁻³. Between two phases at equilibrium the difference of their 1000 ln β is the vibrational part of the fractionation, per thousand. In the heaviest elements the nucleus's size matters more.

| Element | Atoms | Nearest neighbour (Å) | K at 20 K (meV) | K at 300 K | K at 600 K | Force constant (N/m) | 1000 ln β at 300 K | At 600 K |
| --- | --- | --- | --- | --- | --- | --- | --- | --- |
| H | 1 | 0.749 | 93.574 | 106.911 | 135.284 | 188 | 1312.49 | 556.03 |
| H | 1 | 1.793 | 83.792 | 89.608 | 111.161 | 63 | 979.17 | 323.68 |
| H | 1 | 2.223 | 64.162 | 70.280 | 95.804 | 31 | 606.84 | 175.76 |
| H | 1 | 1.809 | 81.097 | 87.571 | 109.614 | 60 | 939.94 | 308.78 |
| H | 1 | 1.791 | 78.831 | 87.293 | 110.054 | 62 | 934.58 | 313.02 |
| H | 1 | 0.749 | 87.897 | 104.043 | 133.891 | 187 | 1257.25 | 542.62 |
| H | 1 | 1.795 | 81.007 | 87.753 | 109.969 | 61 | 943.44 | 312.20 |
| H | 1 | 1.809 | 82.520 | 88.413 | 110.192 | 61 | 956.16 | 314.34 |
| H | 1 | 2.719 | 55.969 | 63.294 | 91.180 | 23 | 472.27 | 131.23 |
| H | 1 | 2.181 | 82.603 | 87.076 | 107.700 | 54 | 930.39 | 290.35 |
| H | 1 | 2.280 | 75.805 | 79.456 | 101.444 | 41 | 783.61 | 230.08 |
| H | 1 | 1.786 | 83.468 | 89.732 | 111.440 | 64 | 981.57 | 326.37 |
| H | 1 | 2.314 | 69.231 | 74.596 | 98.553 | 36 | 689.98 | 202.24 |
| H | 1 | 0.749 | 92.195 | 106.563 | 135.285 | 189 | 1305.80 | 556.04 |
| H | 1 | 2.209 | 77.187 | 82.461 | 104.442 | 47 | 841.51 | 258.97 |
| H | 1 | 2.233 | 76.897 | 81.019 | 102.821 | 44 | 813.73 | 243.35 |
| H | 1 | 2.306 | 64.559 | 70.625 | 95.921 | 31 | 613.49 | 176.89 |
| H | 1 | 2.231 | 61.463 | 68.434 | 94.722 | 29 | 571.29 | 165.35 |
| H | 1 | 0.749 | 91.429 | 105.564 | 134.533 | 187 | 1286.55 | 548.80 |
| H | 1 | 2.220 | 85.355 | 89.112 | 108.670 | 55 | 969.63 | 299.68 |
| H | 1 | 2.422 | 68.808 | 73.594 | 97.637 | 34 | 670.68 | 193.42 |
| H | 1 | 1.828 | 79.728 | 86.124 | 108.315 | 57 | 912.07 | 296.27 |
| H | 1 | 2.293 | 67.694 | 73.155 | 97.544 | 34 | 662.24 | 192.52 |
| H | 1 | 2.272 | 74.365 | 78.978 | 101.437 | 41 | 774.40 | 230.02 |
| H | 1 | 2.269 | 71.360 | 75.957 | 99.286 | 37 | 716.21 | 209.30 |
| H | 1 | 2.181 | 91.222 | 93.959 | 111.935 | 61 | 1063.00 | 331.13 |
| H | 1 | 1.797 | 78.674 | 86.652 | 109.307 | 60 | 922.23 | 305.82 |
| Ca | 1 | 2.181 | 16.478 | 41.969 | 79.276 | 113 | 3.01 | 0.81 |
| Ca | 1 | 2.200 | 18.034 | 42.471 | 79.534 | 130 | 3.48 | 0.93 |
| Ca | 1 | 2.233 | 17.624 | 42.312 | 79.442 | 123 | 3.33 | 0.89 |
| Ca | 1 | 2.181 | 15.808 | 41.676 | 79.095 | 100 | 2.73 | 0.72 |
| Ca | 1 | 2.209 | 15.723 | 41.852 | 79.218 | 109 | 2.89 | 0.78 |
| Rb | 1 | 2.785 | 5.839 | 39.133 | 77.737 | 25 | 0.16 | 0.04 |
| Rb | 1 | 2.959 | 5.393 | 39.049 | 77.693 | 19 | 0.12 | 0.03 |
| Rb | 1 | 2.719 | 6.679 | 39.218 | 77.779 | 30 | 0.20 | 0.05 |
| Rb | 1 | 2.825 | 7.096 | 39.283 | 77.812 | 35 | 0.23 | 0.06 |
| Rb | 1 | 2.746 | 6.849 | 39.239 | 77.790 | 32 | 0.21 | 0.05 |
| Rb | 1 | 2.778 | 5.944 | 39.122 | 77.730 | 24 | 0.15 | 0.04 |
| Rb | 1 | 2.946 | 5.586 | 39.068 | 77.702 | 20 | 0.13 | 0.03 |
| Rb | 1 | 2.811 | 5.471 | 39.091 | 77.715 | 22 | 0.14 | 0.04 |
| Rb | 1 | 2.971 | 6.124 | 39.125 | 77.731 | 24 | 0.16 | 0.04 |
| Sn | 1 | 1.793 | 8.237 | 39.978 | 78.269 | 150 | 0.39 | 0.12 |
| Sn | 1 | 1.786 | 7.544 | 39.955 | 78.266 | 150 | 0.38 | 0.11 |
| Sn | 1 | 1.795 | 7.862 | 39.977 | 78.264 | 148 | 0.39 | 0.11 |
| Sn | 1 | 1.791 | 7.826 | 40.014 | 78.297 | 156 | 0.40 | 0.12 |

### Limits

As a test, six supercells were drawn from the harmonic phonons' own distribution of displacements, with zero-point motion. This is the rms force that the harmonic constants miss in them, as a share of the whole, at the first of 100, 300 and 600 K where it passes 40%. A large share need not shift an element's mean frequency much.

| T (K) | All atoms of S6 | H | Ca | Rb | Sn |
| --- | --- | --- | --- | --- | --- |
| 100 | 83% | 91% | 41% | 52% | 38% |

The motion is harmonic, so the peaks are symmetric. These values have no error bar of their own. In S6 83% of the rms force at 100 K isn't harmonic, so its values at that temperature and above are rough. No separate long-range electric term is added to the phonons, so the splitting of longitudinal from transverse optical modes is missing at Γ and rough near it. The Rb–H shell has no clear end, as the next distance after 3.654 Å is 3.747 Å. No G(r) is given for neutrons, since the mean scattering length that divides it is near zero or isn't tabulated. Hydrogen's ln β is rough, since it is first order in a mass that doubles.

## Carrier masses of Rb9Ca5Sn4H27 (S6)

The bands are VASP's, in r²SCAN, with a Hubbard U where the polymorph has one.

The values are those of state S6, which stands for the polymorph.

### The bands

The cell, in Å, is the one relaxed in r²SCAN+rVV10, with 45 atoms. Tensors below are in its Cartesian frame, directions in square brackets are the nearest short multiples of its vectors, within 8°, and k-points are fractions of its reciprocal vectors.

```
    5.9707     0.0092    -0.0081
   -2.8937     8.7067    -0.0094
   -0.0545    -3.8054    17.1519
```

The density was found in r²SCAN without spin–orbit coupling, in VASP, with plane waves to 500 eV on a 5×3×2 mesh. rVV10, which serves the forces, is left out.

VASP printed these iterations, with the energy, its change and the residuals:

```
       N       E                     dE             d eps       ncg     rms          rms(c)
DAV:   1    -0.410915145392E+03   -0.41092E+03   -0.78018E+00  7970   0.134E+01    0.709E+01
DAV:   2    -0.410952545936E+03   -0.37401E-01   -0.13009E+00  9600   0.720E+00    0.449E+01
DAV:   3    -0.410927232615E+03    0.25313E-01   -0.31735E-01  9600   0.390E+00    0.697E+00
DAV:   4    -0.410931679663E+03   -0.44470E-02   -0.94350E-02  9590   0.188E+00    0.648E+00
DAV:   5    -0.410933306302E+03   -0.16266E-02   -0.31178E-02  9600   0.128E+00    0.203E+00
DAV:   6    -0.410933618903E+03   -0.31260E-03   -0.99272E-03  9580   0.579E-01    0.231E+00
DAV:   7    -0.410933758892E+03   -0.13999E-03   -0.40618E-03  8670   0.535E-01    0.108E+00
DAV:   8    -0.410933764829E+03   -0.59375E-05   -0.18737E-03  8490   0.297E-01    0.533E-01
DAV:   9    -0.410933849086E+03   -0.84257E-04   -0.96607E-04  6750   0.231E-01    0.208E-01
DAV:  10    -0.410933858888E+03   -0.98020E-05   -0.46967E-04  5470   0.174E-01    0.159E-01
DAV:  11    -0.410933888400E+03   -0.29512E-04   -0.26595E-04  5220   0.147E-01    0.128E-02
DAV:  12    -0.410933905204E+03   -0.16805E-04   -0.15928E-04  4800   0.126E-01    0.189E-02
DAV:  13    -0.410933914156E+03   -0.89518E-05   -0.90731E-05  4530   0.106E-01    0.207E-02
DAV:  14    -0.410933920577E+03   -0.64210E-05   -0.43249E-05  4020   0.878E-02
   1 F= -.41093392E+03 E0= -.41093392E+03  d E =-.539169E-30
```

Transport needs the bands' slopes within a few kT of each edge, which a uniform mesh smooths over where a valley is narrow. So the levels were found on an 8×6×4 mesh, and its spacing was then halved, up to three times, wherever a band bends sharply near an edge. That gave 182 distinct k-points, 100 of them on the uniform mesh. 3 valence and 9 conduction bands come within 1.2 eV of the edges, and BoltzTraP2 fitted each by a Fourier series that reaches 127 Å in real space. The density, the levels and the fit took 3243 s on 60 CPUs (Intel Xeon).

These are the levels in eV that VASP returned at the 160 k-points that come nearest to either edge, with the nearest first. V1 is the highest valence level and C1 the lowest conduction level.

| k | V3 | V2 | V1 | C1 | C2 | C3 |
| --- | --- | --- | --- | --- | --- | --- |
| (0, 0, 0.5) | 0.1097 | 0.9859 | 1.3999 | 3.2898 | 3.6542 | 3.7064 |
| (0, 0, 0) | 0.1109 | 0.9859 | 1.4028 | 3.3117 | 3.6044 | 3.6918 |
| (0, 0, 0.125) | 0.1107 | 0.9859 | 1.4024 | 3.3082 | 3.6119 | 3.6938 |
| (0, 0, 0.25) | 0.1103 | 0.9859 | 1.4014 | 3.3001 | 3.6297 | 3.6988 |
| (0, 0, 0.375) | 0.1099 | 0.9859 | 1.4004 | 3.2927 | 3.6471 | 3.7042 |
| (0.062, 0, 0) | 0.1101 | 0.9821 | 1.3935 | 3.3527 | 3.6023 | 3.6998 |
| (0.062, 0, −0.125) | 0.1109 | 0.9822 | 1.3934 | 3.3487 | 3.6150 | 3.7006 |
| (0, 0.083, 0.5) | 0.1084 | 0.9881 | 1.3837 | 3.2993 | 3.6513 | 3.7011 |
| (0, 0.083, 0.375) | 0.1074 | 0.9881 | 1.3837 | 3.2998 | 3.6517 | 3.6988 |
| (0.062, 0, 0.125) | 0.1094 | 0.9820 | 1.3927 | 3.3496 | 3.6045 | 3.7027 |
| (0.062, 0, −0.25) | 0.1112 | 0.9822 | 1.3925 | 3.3405 | 3.6354 | 3.7048 |
| (0.062, 0, 0.25) | 0.1090 | 0.9819 | 1.3916 | 3.3415 | 3.6192 | 3.7081 |
| (0.062, 0, −0.375) | 0.1108 | 0.9822 | 1.3914 | 3.3333 | 3.6504 | 3.7103 |
| (0.062, 0, 0.375) | 0.1092 | 0.9820 | 1.3907 | 3.3339 | 3.6378 | 3.7128 |
| (0.062, 0, 0.5) | 0.1100 | 0.9821 | 1.3906 | 3.3307 | 3.6508 | 3.7138 |
| (0, 0.083, −0.375) | 0.1092 | 0.9881 | 1.3845 | 3.3042 | 3.6386 | 3.6982 |
| (0, 0.083, 0.25) | 0.1069 | 0.9881 | 1.3845 | 3.3056 | 3.6397 | 3.6922 |
| (0, 0.083, 0) | 0.1080 | 0.9881 | 1.3863 | 3.3197 | 3.6074 | 3.6849 |
| (0, 0.083, −0.125) | 0.1089 | 0.9880 | 1.3863 | 3.3191 | 3.6070 | 3.6874 |
| (0, 0.083, 0.125) | 0.1071 | 0.9881 | 1.3856 | 3.3138 | 3.6213 | 3.6865 |
| (0, 0.083, −0.25) | 0.1094 | 0.9880 | 1.3855 | 3.3124 | 3.6202 | 3.6926 |
| (0.062, −0.083, 0) | 0.1186 | 0.9790 | 1.3849 | 3.3533 | 3.5965 | 3.6922 |
| (0.062, −0.083, 0.125) | 0.1186 | 0.9789 | 1.3845 | 3.3532 | 3.5920 | 3.6950 |
| (0.062, −0.083, −0.125) | 0.1183 | 0.9792 | 1.3844 | 3.3469 | 3.6147 | 3.6936 |
| (0.062, −0.083, 0.25) | 0.1184 | 0.9788 | 1.3836 | 3.3467 | 3.6028 | 3.7003 |
| (0.062, −0.083, −0.25) | 0.1179 | 0.9792 | 1.3834 | 3.3387 | 3.6351 | 3.6990 |
| (0.062, −0.083, 0.375) | 0.1181 | 0.9788 | 1.3825 | 3.3384 | 3.6220 | 3.7057 |
| (0.062, −0.083, −0.375) | 0.1177 | 0.9791 | 1.3824 | 3.3333 | 3.6447 | 3.7055 |
| (0.062, −0.083, 0.5) | 0.1178 | 0.9789 | 1.3821 | 3.3331 | 3.6389 | 3.7081 |
| (0, 0.167, 0.375) | 0.1035 | 0.9943 | 1.3386 | 3.3213 | 3.6459 | 3.6863 |
| (0.062, 0.083, −0.125) | 0.0987 | 0.9887 | 1.3705 | 3.3671 | 3.6183 | 3.6945 |
| (0.062, 0.083, 0) | 0.0972 | 0.9887 | 1.3701 | 3.3681 | 3.6139 | 3.6932 |
| (0.062, 0.083, −0.25) | 0.1002 | 0.9888 | 1.3700 | 3.3601 | 3.6335 | 3.6989 |
| (0, 0.167, 0.5) | 0.1048 | 0.9942 | 1.3390 | 3.3230 | 3.6434 | 3.6851 |
| (0.062, 0.083, 0.125) | 0.0966 | 0.9886 | 1.3690 | 3.3624 | 3.6221 | 3.6964 |
| (0.062, 0.083, −0.375) | 0.1009 | 0.9889 | 1.3689 | 3.3520 | 3.6498 | 3.7044 |
| (0.062, 0.083, 0.25) | 0.0973 | 0.9887 | 1.3679 | 3.3540 | 3.6370 | 3.7027 |
| (0.062, 0.083, 0.5) | 0.1004 | 0.9889 | 1.3678 | 3.3472 | 3.6565 | 3.7086 |
| (0, 0.167, 0.25) | 0.1018 | 0.9944 | 1.3390 | 3.3249 | 3.6398 | 3.6795 |
| (0.125, 0, 0) | 0.1099 | 0.9724 | 1.3674 | 3.4584 | 3.6072 | 3.7174 |
| (0.062, 0.083, 0.375) | 0.0989 | 0.9888 | 1.3674 | 3.3480 | 3.6507 | 3.7082 |
| (0.125, 0, −0.25) | 0.1125 | 0.9727 | 1.3671 | 3.4468 | 3.6395 | 3.7213 |
| (0.125, 0, 0.25) | 0.1096 | 0.9721 | 1.3651 | 3.4493 | 3.6181 | 3.7254 |
| (0.125, 0, 0.5) | 0.1122 | 0.9725 | 1.3649 | 3.4393 | 3.6490 | 3.7290 |
| (0, 0.167, −0.375) | 0.1050 | 0.9941 | 1.3400 | 3.3292 | 3.6318 | 3.6787 |
| (0, 0.167, 0.125) | 0.1008 | 0.9943 | 1.3400 | 3.3322 | 3.6267 | 3.6708 |
| (0, 0.167, −0.25) | 0.1040 | 0.9941 | 1.3410 | 3.3369 | 3.6166 | 3.6723 |
| (0, 0.167, 0) | 0.1010 | 0.9942 | 1.3410 | 3.3392 | 3.6129 | 3.6669 |
| (0, 0.167, −0.125) | 0.1023 | 0.9941 | 1.3414 | 3.3413 | 3.6083 | 3.6679 |
| (0.062, −0.167, 0.125) | 0.1222 | 0.9804 | 1.3463 | 3.3707 | 3.5887 | 3.6728 |
| (0.062, −0.167, 0) | 0.1212 | 0.9806 | 1.3462 | 3.3680 | 3.5967 | 3.6715 |
| (0, 0.25, 0.375) | 0.1000 | 1.0031 | 1.2763 | 3.3467 | 3.6267 | 3.6732 |
| (0.062, −0.167, 0.25) | 0.1230 | 0.9803 | 1.3457 | 3.3666 | 3.5948 | 3.6781 |
| (0.062, −0.167, −0.125) | 0.1207 | 0.9807 | 1.3455 | 3.3606 | 3.6138 | 3.6755 |
| (0.062, −0.167, 0.375) | 0.1232 | 0.9802 | 1.3447 | 3.3587 | 3.6103 | 3.6852 |
| (0, 0.25, 0.25) | 0.0982 | 1.0032 | 1.2763 | 3.3481 | 3.6229 | 3.6688 |
| (0.062, −0.167, −0.25) | 0.1209 | 0.9807 | 1.3445 | 3.3534 | 3.6284 | 3.6841 |
| (0.062, −0.167, 0.5) | 0.1227 | 0.9803 | 1.3439 | 3.3521 | 3.6256 | 3.6908 |
| (0.062, −0.167, −0.375) | 0.1217 | 0.9805 | 1.3438 | 3.3501 | 3.6327 | 3.6911 |
| (0, 0.25, 0.5) | 0.1004 | 1.0029 | 1.2771 | 3.3498 | 3.6273 | 3.6679 |
| (0, 0.25, 0.125) | 0.0960 | 1.0032 | 1.2770 | 3.3533 | 3.6172 | 3.6585 |
| (0, 0.25, −0.375) | 0.0990 | 1.0028 | 1.2782 | 3.3558 | 3.6232 | 3.6570 |
| (0.125, −0.167, 0) | 0.1416 | 0.9600 | 1.3357 | 3.4575 | 3.5924 | 3.6825 |
| (0.125, −0.167, 0.25) | 0.1421 | 0.9595 | 1.3346 | 3.4587 | 3.5869 | 3.6891 |
| (0.125, −0.167, −0.25) | 0.1413 | 0.9600 | 1.3342 | 3.4462 | 3.6192 | 3.6976 |
| (0.125, −0.167, 0.5) | 0.1418 | 0.9595 | 1.3331 | 3.4472 | 3.6138 | 3.7030 |
| (0, 0.25, 0) | 0.0947 | 1.0030 | 1.2780 | 3.3596 | 3.6114 | 3.6495 |
| (0, 0.25, −0.25) | 0.0968 | 1.0028 | 1.2789 | 3.3616 | 3.6152 | 3.6485 |
| (0, 0.25, −0.125) | 0.0950 | 1.0029 | 1.2788 | 3.3632 | 3.6098 | 3.6460 |
| (0, 0.333, 0.25) | 0.0978 | 1.0121 | 1.2123 | 3.3649 | 3.5944 | 3.6681 |
| (0, 0.333, 0.375) | 0.0982 | 1.0119 | 1.2129 | 3.3653 | 3.5980 | 3.6701 |
| (0, 0.333, 0.125) | 0.0959 | 1.0121 | 1.2126 | 3.3674 | 3.5911 | 3.6615 |
| (0, 0.333, 0.5) | 0.0968 | 1.0116 | 1.2139 | 3.3684 | 3.6004 | 3.6657 |
| (0.062, 0.167, −0.125) | 0.0853 | 0.9973 | 1.3215 | 3.3938 | 3.6220 | 3.6784 |
| (0.062, 0.167, −0.25) | 0.0875 | 0.9974 | 1.3214 | 3.3893 | 3.6314 | 3.6818 |
| (0, 0.333, 0) | 0.0935 | 1.0119 | 1.2135 | 3.3714 | 3.5900 | 3.6537 |
| (0.062, 0.167, 0) | 0.0844 | 0.9973 | 1.3207 | 3.3920 | 3.6226 | 3.6789 |
| (0.062, 0.167, −0.375) | 0.0897 | 0.9975 | 1.3206 | 3.3817 | 3.6444 | 3.6877 |
| (0, 0.417, 0.25) | 0.0987 | 1.0179 | 1.1650 | 3.3723 | 3.5708 | 3.6751 |
| (0, 0.417, 0.125) | 0.0987 | 1.0181 | 1.1646 | 3.3726 | 3.5673 | 3.6729 |
| (0.062, 0.167, 0.125) | 0.0853 | 0.9973 | 1.3195 | 3.3853 | 3.6311 | 3.6845 |
| (0.062, 0.167, 0.5) | 0.0905 | 0.9976 | 1.3194 | 3.3757 | 3.6513 | 3.6949 |
| (0, 0.5, 0) | 0.0996 | 1.0200 | 1.1471 | 3.3738 | 3.5572 | 3.6783 |
| (0.062, 0.167, 0.25) | 0.0875 | 0.9974 | 1.3187 | 3.3781 | 3.6413 | 3.6929 |
| (0.062, 0.167, 0.375) | 0.0896 | 0.9975 | 1.3187 | 3.3743 | 3.6492 | 3.6978 |
| (0, 0.5, 0.25) | 0.0973 | 1.0195 | 1.1484 | 3.3749 | 3.5637 | 3.6776 |
| (0.062, −0.25, −0.375) | 0.1237 | 0.9864 | 1.2851 | 3.3749 | 3.6145 | 3.6721 |
| (0, 0.333, −0.25) | 0.0925 | 1.0115 | 1.2150 | 3.3752 | 3.5970 | 3.6495 |
| (0, 0.5, 0.5) | 0.0948 | 1.0191 | 1.1498 | 3.3760 | 3.5702 | 3.6771 |
| (0.062, −0.25, −0.25) | 0.1221 | 0.9866 | 1.2853 | 3.3760 | 3.6131 | 3.6659 |
| (0.062, −0.25, 0.5) | 0.1246 | 0.9862 | 1.2856 | 3.3785 | 3.6102 | 3.6691 |
| (0.5, 0, 0.5) | 0.2033 | 0.9491 | 1.1817 | 3.3815 | 3.5091 | 3.6896 |
| (0.062, −0.25, −0.125) | 0.1207 | 0.9867 | 1.2861 | 3.3815 | 3.6063 | 3.6548 |
| (0.062, −0.25, 0.375) | 0.1242 | 0.9861 | 1.2865 | 3.3853 | 3.6011 | 3.6602 |
| (0.062, −0.25, 0) | 0.1203 | 0.9866 | 1.2870 | 3.3887 | 3.5963 | 3.6469 |
| (0.5, 0, 0.25) | 0.2037 | 0.9484 | 1.1788 | 3.3913 | 3.5251 | 3.6865 |
| (0.062, −0.25, 0.25) | 0.1228 | 0.9862 | 1.2873 | 3.3915 | 3.5921 | 3.6511 |
| (0.062, −0.25, 0.125) | 0.1212 | 0.9864 | 1.2875 | 3.3931 | 3.5897 | 3.6459 |
| (0.5, 0.167, 0.25) | 0.2418 | 0.9186 | 1.1628 | 3.3939 | 3.5755 | 3.7087 |
| (0.062, −0.333, −0.25) | 0.1226 | 0.9950 | 1.2210 | 3.3965 | 3.5879 | 3.6590 |
| (0.062, −0.333, −0.375) | 0.1237 | 0.9947 | 1.2212 | 3.3972 | 3.5891 | 3.6633 |
| (0.375, 0.333, 0.25) | 0.2691 | 0.8925 | 1.1153 | 3.3995 | 3.6675 | 3.7526 |
| (0.062, 0.25, 0.375) | 0.0846 | 1.0062 | 1.2565 | 3.4000 | 3.6279 | 3.6884 |
| (0.5, 0, 0) | 0.2040 | 0.9476 | 1.1759 | 3.4010 | 3.5421 | 3.6871 |
| (0.062, 0.25, 0.25) | 0.0835 | 1.0061 | 1.2561 | 3.4014 | 3.6227 | 3.6865 |
| (0.125, 0.167, −0.25) | 0.0794 | 0.9906 | 1.2911 | 3.5092 | 3.6377 | 3.6997 |
| (0.125, 0.167, 0) | 0.0779 | 0.9901 | 1.2896 | 3.5092 | 3.6332 | 3.7012 |
| (0.125, 0.167, 0.5) | 0.0844 | 0.9908 | 1.2895 | 3.4972 | 3.6517 | 3.7098 |
| (0.25, 0, −0.25) | 0.1306 | 0.9525 | 1.2882 | 3.5647 | 3.6885 | 3.7735 |
| (0.125, 0.167, 0.25) | 0.0829 | 0.9903 | 1.2880 | 3.4978 | 3.6434 | 3.7141 |
| (0.375, 0.333, 0) | 0.2705 | 0.8911 | 1.1139 | 3.4047 | 3.6367 | 3.7665 |
| (0.5, 0.167, 0) | 0.2420 | 0.9174 | 1.1597 | 3.4055 | 3.5847 | 3.7178 |
| (0.5, 0.167, 0.5) | 0.2418 | 0.9187 | 1.1618 | 3.4061 | 3.5471 | 3.7189 |
| (0.25, 0, 0) | 0.1281 | 0.9517 | 1.2864 | 3.5537 | 3.6827 | 3.8150 |
| (0.25, 0, 0.5) | 0.1334 | 0.9523 | 1.2861 | 3.5918 | 3.6752 | 3.7576 |
| (0.25, 0, 0.25) | 0.1309 | 0.9514 | 1.2843 | 3.5754 | 3.6731 | 3.7981 |
| (0.062, −0.417, −0.25) | 0.1199 | 1.0030 | 1.1694 | 3.4086 | 3.5644 | 3.6669 |
| (0.062, −0.417, −0.125) | 0.1188 | 1.0033 | 1.1693 | 3.4095 | 3.5621 | 3.6618 |
| (0.25, −0.167, 0) | 0.1835 | 0.9203 | 1.2792 | 3.5147 | 3.6633 | 3.8282 |
| (0.25, −0.167, −0.25) | 0.1847 | 0.9205 | 1.2786 | 3.5363 | 3.6787 | 3.8009 |
| (0.375, 0.167, 0.5) | 0.1907 | 0.9389 | 1.1685 | 3.4142 | 3.5639 | 3.7074 |
| (0.062, 0.333, 0.25) | 0.0871 | 1.0122 | 1.1960 | 3.4143 | 3.5920 | 3.6860 |
| (0.375, 0.167, 0.25) | 0.1930 | 0.9380 | 1.1671 | 3.4145 | 3.5972 | 3.7091 |
| (0.25, −0.167, 0.25) | 0.1832 | 0.9195 | 1.2773 | 3.5325 | 3.6534 | 3.8144 |
| (0.062, 0.333, 0.125) | 0.0862 | 1.0120 | 1.1959 | 3.4159 | 3.5883 | 3.6828 |
| (0.25, −0.167, 0.5) | 0.1843 | 0.9197 | 1.2767 | 3.5592 | 3.6642 | 3.7809 |
| (0.375, 0.333, 0.5) | 0.2692 | 0.8920 | 1.1141 | 3.4161 | 3.5932 | 3.7624 |
| (0.5, 0.167, −0.25) | 0.2420 | 0.9175 | 1.1588 | 3.4185 | 3.5569 | 3.7222 |
| (0.375, 0.333, −0.25) | 0.2705 | 0.8907 | 1.1127 | 3.4213 | 3.5820 | 3.7562 |
| (0.375, 0.167, 0) | 0.1931 | 0.9371 | 1.1642 | 3.4266 | 3.5897 | 3.7253 |
| (0.375, 0.167, −0.25) | 0.1908 | 0.9379 | 1.1656 | 3.4274 | 3.5601 | 3.7096 |
| (0.5, 0.333, 0) | 0.3171 | 0.8645 | 1.1250 | 3.4359 | 3.5971 | 3.7889 |
| (0.5, 0.333, 0.25) | 0.3172 | 0.8652 | 1.1252 | 3.4388 | 3.6065 | 3.7538 |
| (0.5, 0.333, −0.25) | 0.3168 | 0.8637 | 1.1233 | 3.4528 | 3.5820 | 3.7496 |
| (0.375, 0.5, 0.25) | 0.3207 | 0.8606 | 1.1079 | 3.4569 | 3.6307 | 3.7325 |
| (0.375, 0.5, 0) | 0.3206 | 0.8606 | 1.1081 | 3.4572 | 3.5940 | 3.8200 |
| (0.5, 0.333, 0.5) | 0.3169 | 0.8644 | 1.1235 | 3.4580 | 3.5821 | 3.7339 |
| (0.375, 0, −0.25) | 0.1753 | 0.9470 | 1.2121 | 3.4651 | 3.5742 | 3.6972 |
| (0.5, 0.5, 0) | 0.3543 | 0.8434 | 1.1044 | 3.4680 | 3.5871 | 3.8190 |
| (0.375, 0, 0.5) | 0.1776 | 0.9471 | 1.2121 | 3.4694 | 3.5749 | 3.6869 |
| (0.125, −0.333, 0.25) | 0.1548 | 0.9660 | 1.2221 | 3.5056 | 3.5626 | 3.6494 |
| (0.125, −0.333, 0) | 0.1531 | 0.9665 | 1.2216 | 3.5018 | 3.5657 | 3.6434 |
| (0.125, −0.333, 0.5) | 0.1574 | 0.9656 | 1.2207 | 3.4961 | 3.5724 | 3.6670 |
| (0.25, 0.167, 0.5) | 0.1146 | 0.9632 | 1.2203 | 3.5748 | 3.6496 | 3.7052 |
| (0.125, −0.333, −0.25) | 0.1558 | 0.9661 | 1.2202 | 3.4925 | 3.5749 | 3.6612 |
| (0.25, 0.167, −0.25) | 0.1111 | 0.9627 | 1.2198 | 3.5800 | 3.6325 | 3.7124 |
| (0.25, 0.5, 0.25) | 0.2332 | 0.9121 | 1.1221 | 3.4739 | 3.6427 | 3.7917 |
| (0.5, 0.5, 0.25) | 0.3539 | 0.8430 | 1.1036 | 3.4746 | 3.5976 | 3.7295 |
| (0.25, 0.167, 0.25) | 0.1175 | 0.9622 | 1.2178 | 3.5673 | 3.6634 | 3.7487 |
| (0.25, 0.167, 0) | 0.1140 | 0.9617 | 1.2173 | 3.5691 | 3.6495 | 3.7563 |
| (0.25, 0.333, 0.25) | 0.1700 | 0.9405 | 1.1368 | 3.4765 | 3.7145 | 3.7556 |
| (0.25, 0.5, 0) | 0.2340 | 0.9117 | 1.1213 | 3.4771 | 3.6377 | 3.7816 |
| (0.375, 0.5, −0.25) | 0.3209 | 0.8596 | 1.1070 | 3.4772 | 3.5673 | 3.7913 |
| (0.375, 0.5, 0.5) | 0.3211 | 0.8597 | 1.1068 | 3.4774 | 3.5901 | 3.7362 |
| (0.25, 0.333, 0) | 0.1724 | 0.9391 | 1.1352 | 3.4813 | 3.6897 | 3.7476 |
| (0.375, 0, 0) | 0.1756 | 0.9459 | 1.2085 | 3.4818 | 3.5833 | 3.7085 |
| (0.5, 0.5, 0.5) | 0.3534 | 0.8426 | 1.1029 | 3.4837 | 3.5954 | 3.6992 |
| (0.375, −0.167, −0.25) | 0.2288 | 0.9073 | 1.2088 | 3.4886 | 3.6152 | 3.7594 |
| (0.375, 0, 0.25) | 0.1780 | 0.9461 | 1.2086 | 3.4864 | 3.5878 | 3.6896 |
| (0.375, −0.167, 0) | 0.2275 | 0.9064 | 1.2076 | 3.4868 | 3.6095 | 3.7893 |

BoltzTraP2 returned 1.4028 eV for the valence band's top and 3.2898 eV for the conduction band's bottom. Their difference is a gap of 1.887 eV, against 1.847 eV in the run that relaxed the cell, which had rVV10 and other settings. A semilocal gap is too narrow, and a hybrid functional widens it by mixing in exact exchange. In separate runs in our DFT code, the dielectric-dependent hybrid of r²SCAN made this state's gap 1.353 eV wider than r²SCAN did, so for transport the two sides were moved that much further apart. That matters only for carriers that heat excites across it, and leaves the masses as they are.

A series can swing between its points, so 28 further k-points beside the edges were calculated and kept out of the fit:

| k | V1 calculated | V1 fitted | C1 calculated | C1 fitted |
| --- | --- | --- | --- | --- |
| (0.004, −0.012, −0.011) | 1.4025 | 1.4025 | 3.3119 | 3.3119 |
| (−0.02, −0.009, 0.028) | 1.4015 | 1.4014 | 3.3161 | 3.3157 |
| (−0.012, 0.032, −0.071) | 1.4005 | 1.4005 | 3.3135 | 3.3133 |
| (−0.051, 0.059, 0.057) | 1.3927 | 1.3927 | 3.3372 | 3.3367 |
| (0.004, −0.012, 0.239) | 1.4012 | 1.4012 | 3.3017 | 3.3016 |
| (−0.02, −0.009, 0.278) | 1.4000 | 1.4000 | 3.3029 | 3.3028 |
| (−0.012, 0.032, 0.179) | 1.3997 | 1.3997 | 3.3059 | 3.3058 |
| (−0.051, 0.059, 0.307) | 1.3909 | 1.3909 | 3.3218 | 3.3215 |
| (0.004, −0.012, 0.489) | 1.3996 | 1.3996 | 3.2902 | 3.2901 |
| (−0.02, −0.009, −0.472) | 1.3985 | 1.3985 | 3.2944 | 3.2942 |
| (−0.012, 0.032, 0.429) | 1.3978 | 1.3978 | 3.2927 | 3.2926 |
| (−0.051, 0.059, −0.443) | 1.3900 | 1.3901 | 3.3196 | 3.3191 |
| (0.004, 0.155, 0.239) | 1.3461 | 1.3461 | 3.3231 | 3.3231 |
| (−0.02, 0.158, 0.278) | 1.3479 | 1.3479 | 3.3217 | 3.3213 |
| (−0.012, 0.199, 0.179) | 1.3193 | 1.3193 | 3.3365 | 3.3359 |
| (−0.051, 0.226, 0.307) | 1.3033 | 1.3033 | 3.3570 | 3.3560 |
| (0.004, 0.155, 0.489) | 1.3459 | 1.3459 | 3.3196 | 3.3196 |
| (−0.02, 0.158, −0.472) | 1.3480 | 1.3480 | 3.3218 | 3.3214 |
| (−0.012, 0.199, 0.429) | 1.3187 | 1.3187 | 3.3308 | 3.3304 |
| (−0.051, 0.226, −0.443) | 1.3040 | 1.3041 | 3.3626 | 3.3615 |
| (0.129, −0.012, −0.011) | 1.3672 | 1.3673 | 3.4627 | 3.4615 |
| (0.105, −0.009, 0.028) | 1.3780 | 1.3781 | 3.4201 | 3.4221 |
| (0.113, 0.032, −0.071) | 1.3668 | 1.3668 | 3.4412 | 3.4432 |
| (0.074, 0.059, 0.057) | 1.3752 | 1.3752 | 3.3773 | 3.3783 |
| (0.129, −0.012, −0.261) | 1.3667 | 1.3667 | 3.4507 | 3.4497 |
| (0.105, −0.009, −0.222) | 1.3778 | 1.3778 | 3.4090 | 3.4105 |
| (0.113, 0.032, −0.321) | 1.3658 | 1.3658 | 3.4271 | 3.4290 |
| (0.074, 0.059, −0.193) | 1.3758 | 1.3758 | 3.3731 | 3.3740 |

Over all the bands, weighted by how near each level is to its edge, the root mean square miss is 0.4 meV. The series doesn't overshoot the calculated edges.

### Valleys and band edges

A valley is a minimum of a band's distance from the gap. Minima with a barrier of under 15 meV between them count as one valley, which is placed at a point of symmetry if it holds one, and its depth is that of its lowest point. These lie within 0.3 eV of their edge. Copies are those that symmetry makes, less any that are joined in that way, and more copies or bands hold more carriers at the same energy.

| Carriers | k | Depth (eV) | Copies | Bands |
| --- | --- | --- | --- | --- |
| holes | (0, 0, 0) | 0.000 | 1 | 1 |
| electrons | (0, 0, 0.5) | 0.000 | 1 | 1 |
| electrons | (0.5, 0, 0.5) | 0.091 | 1 | 1 |
| electrons | (0.5, 0, 0.5) | 0.219 | 1 | 1 |
| electrons | (−0.097, 0.5, −0.083) | 0.246 | 2 | 1 |
| electrons | (0.375, −0.354, 0) | 0.265 | 2 | 1 |

The highest valence band is 0.30 eV wide among the calculated points, and the lowest conduction band 0.30 eV.

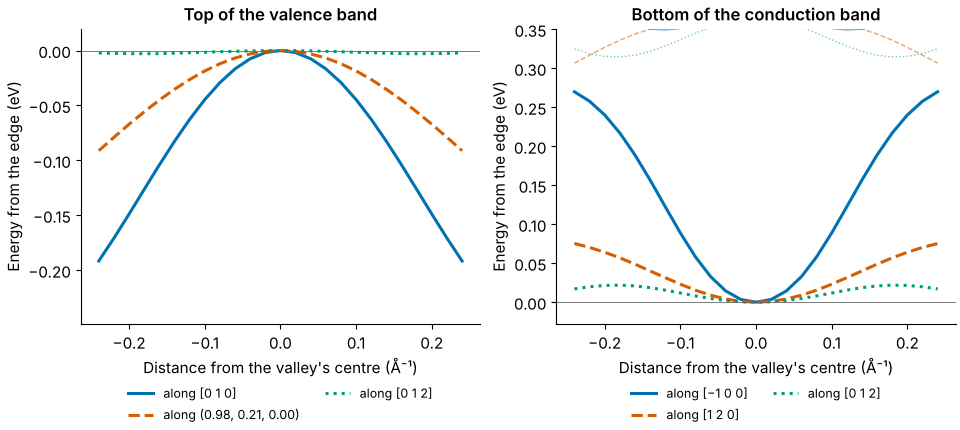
The interpolated bands of Rb9Ca5Sn4H27 (S6) near each edge, in r²SCAN, along the three principal axes of that side's conductivity. Thick lines are the band at the edge, and thin ones any of the next three that come into view. The two panels have their own scales.

The band at the holes' edge, in eV from that edge, through k = (0, 0, 0):

| Distance (Å⁻¹) | Along [0 1 0] | Along (0.98, 0.21, 0.00) | Along [0 1 2] |
| --- | --- | --- | --- |
| −0.24 | −0.1916 | −0.0912 | −0.0022 |
| −0.22 | −0.1708 | −0.0790 | −0.0026 |
| −0.20 | −0.1489 | −0.0671 | −0.0028 |
| −0.18 | −0.1264 | −0.0558 | −0.0029 |
| −0.16 | −0.1041 | −0.0451 | −0.0028 |
| −0.14 | −0.0827 | −0.0353 | −0.0024 |
| −0.12 | −0.0627 | −0.0264 | −0.0020 |
| −0.10 | −0.0447 | −0.0186 | −0.0016 |
| −0.08 | −0.0292 | −0.0120 | −0.0011 |
| −0.06 | −0.0167 | −0.0068 | −0.0007 |
| −0.04 | −0.0075 | −0.0031 | −0.0003 |
| −0.02 | −0.0019 | −0.0008 | −0.0001 |
| 0.00 | 0.0000 | 0.0000 | 0.0000 |
| 0.02 | −0.0019 | −0.0008 | −0.0001 |
| 0.04 | −0.0075 | −0.0031 | −0.0003 |
| 0.06 | −0.0167 | −0.0068 | −0.0007 |
| 0.08 | −0.0292 | −0.0120 | −0.0011 |
| 0.10 | −0.0447 | −0.0186 | −0.0016 |
| 0.12 | −0.0627 | −0.0264 | −0.0020 |
| 0.14 | −0.0827 | −0.0353 | −0.0024 |
| 0.16 | −0.1041 | −0.0451 | −0.0028 |
| 0.18 | −0.1264 | −0.0558 | −0.0029 |
| 0.20 | −0.1489 | −0.0671 | −0.0028 |
| 0.22 | −0.1708 | −0.0790 | −0.0026 |
| 0.24 | −0.1916 | −0.0912 | −0.0022 |

Its rise is its mean move away from the gap at ±0.04 Å⁻¹, and a parabola has m/mₑ = 3.81 eV Å² × k² over that rise. These masses are the fitted series' at this one point, and the next section's average over all the warm carriers. A rise that is smaller than the fit's miss of 0.4 meV gives only a rough one.

| Along | Rise (meV) | Mass (mₑ) |
| --- | --- | --- |
| [0 1 0] | 7.50 | 0.81 |
| (0.98, 0.21, 0.00) | 3.10 | 2.0 |
| [0 1 2] | 0.30 | 20 |

The band at the electrons' edge, in eV from that edge, through k = (0, 0, 0.5):

| Distance (Å⁻¹) | Along [−1 0 0] | Along [1 2 0] | Along [0 1 2] |
| --- | --- | --- | --- |
| −0.24 | 0.2699 | 0.0753 | 0.0170 |
| −0.22 | 0.2578 | 0.0703 | 0.0198 |
| −0.20 | 0.2402 | 0.0641 | 0.0215 |
| −0.18 | 0.2171 | 0.0569 | 0.0219 |
| −0.16 | 0.1889 | 0.0488 | 0.0209 |
| −0.14 | 0.1568 | 0.0401 | 0.0187 |
| −0.12 | 0.1226 | 0.0315 | 0.0155 |
| −0.10 | 0.0889 | 0.0231 | 0.0118 |
| −0.08 | 0.0581 | 0.0154 | 0.0081 |
| −0.06 | 0.0328 | 0.0090 | 0.0048 |
| −0.04 | 0.0144 | 0.0041 | 0.0022 |
| −0.02 | 0.0035 | 0.0010 | 0.0005 |
| 0.00 | 0.0000 | 0.0000 | 0.0000 |
| 0.02 | 0.0035 | 0.0010 | 0.0005 |
| 0.04 | 0.0144 | 0.0041 | 0.0022 |
| 0.06 | 0.0328 | 0.0090 | 0.0048 |
| 0.08 | 0.0581 | 0.0154 | 0.0081 |
| 0.10 | 0.0889 | 0.0231 | 0.0118 |
| 0.12 | 0.1226 | 0.0315 | 0.0155 |
| 0.14 | 0.1568 | 0.0401 | 0.0187 |
| 0.16 | 0.1889 | 0.0488 | 0.0209 |
| 0.18 | 0.2171 | 0.0569 | 0.0219 |
| 0.20 | 0.2402 | 0.0641 | 0.0215 |
| 0.22 | 0.2578 | 0.0703 | 0.0198 |
| 0.24 | 0.2699 | 0.0753 | 0.0170 |

Its rises and masses are found in the same way.

| Along | Rise (meV) | Mass (mₑ) |
| --- | --- | --- |
| [−1 0 0] | 14.40 | 0.42 |
| [1 2 0] | 4.10 | 1.5 |
| [0 1 2] | 2.20 | 2.8 |

### Effective masses

The mass that counts for conduction averages over every valley and band that the carriers occupy. With one time τ between collisions, σ = ne²τ/m, so the calculated σ/τ and n give the tensor 1/m without any knowledge of τ.

For holes at 300 K, BoltzTraP2 returned these densities and conductivities, with σ/τ in 10¹⁶ S/(m s):

| Fermi level into the band (eV) | Holes per cm³ | xx | xy | xz | yy | yz | zz |
| --- | --- | --- | --- | --- | --- | --- | --- |
| −0.230 | 1.13×10¹⁶ | 0.0139 | −0.0043 | 0.0000 | 0.0329 | 0.0000 | 0.0001 |
| −0.210 | 2.44×10¹⁶ | 0.0302 | −0.0092 | 0.0000 | 0.0713 | −0.0001 | 0.0001 |
| −0.190 | 5.30×10¹⁶ | 0.0655 | −0.0200 | 0.0000 | 0.1546 | −0.0002 | 0.0002 |
| −0.170 | 1.15×10¹⁷ | 0.1418 | −0.0433 | 0.0000 | 0.3350 | −0.0004 | 0.0005 |
| −0.150 | 2.49×10¹⁷ | 0.3072 | −0.0938 | −0.0001 | 0.7257 | −0.0008 | 0.0011 |
| −0.130 | 5.38×10¹⁷ | 0.6647 | −0.2030 | −0.0002 | 1.5702 | −0.0017 | 0.0025 |
| −0.110 | 1.16×10¹⁸ | 1.4354 | −0.4384 | −0.0004 | 3.3910 | −0.0037 | 0.0053 |
| −0.090 | 2.50×10¹⁸ | 3.0862 | −0.9432 | −0.0008 | 7.2919 | −0.0079 | 0.0113 |
| −0.070 | 5.34×10¹⁸ | 6.5744 | −2.0118 | −0.0018 | 15.5394 | −0.0168 | 0.0238 |
| −0.050 | 1.12×10¹⁹ | 13.7451 | −4.2175 | −0.0040 | 32.5127 | −0.0354 | 0.0484 |
| −0.030 | 2.28×10¹⁹ | 27.7225 | −8.5526 | −0.0087 | 65.6749 | −0.0722 | 0.0929 |
| −0.010 | 4.38×10¹⁹ | 52.5739 | −16.3856 | −0.0184 | 124.9040 | −0.1392 | 0.1619 |
| +0.010 | 7.78×10¹⁹ | 91.1967 | −28.9186 | −0.0362 | 217.7150 | −0.2468 | 0.2486 |

Between those rows, the 1.0×10¹⁷ holes per cm³ of a net doping of 10¹⁷ have this σ/τ, in the same unit:

```
    0.1236    -0.0377     0.0000
   -0.0377     0.2919    -0.0003
    0.0000    -0.0003     0.0005
```

Dividing by ne²/mₑ = 0.2818, also in that unit, gives 1/m in 1/mₑ:

```
    0.439    -0.134     0.000
   -0.134     1.036    -0.001
    0.000    -0.001     0.002
```

Its principal masses are 0.94 along [0 1 0], 2.4 along (0.98, 0.21, 0.00) and over 30 along [0 1 2]. The conductivity mass of grains side by side is their harmonic mean, 2.03 mₑ. The Fermi level lies 0.174 eV from the edge, inside the gap, where one parabolic band of free electrons would hold 3.05×10¹⁶ per cm³. The density-of-states mass is therefore (1.00×10¹⁷/3.05×10¹⁶)^(2/3) = 2.21 mₑ.

With four different tenths of the k-points left out of the fit, though never the two at the edges, the conductivity mass is 2.032, 2.032, 2.032 and 2.032. Its largest change, 4.8×10⁻⁴ mₑ, is taken as the error from the sampling.

For electrons at 300 K, BoltzTraP2 returned these densities and conductivities, with σ/τ in 10¹⁶ S/(m s):

| Fermi level into the band (eV) | Electrons per cm³ | xx | xy | xz | yy | yz | zz |
| --- | --- | --- | --- | --- | --- | --- | --- |
| −0.210 | 1.35×10¹⁶ | 0.0850 | 0.0025 | −0.0004 | 0.0142 | 0.0003 | 0.0030 |
| −0.190 | 2.93×10¹⁶ | 0.1843 | 0.0055 | −0.0010 | 0.0309 | 0.0007 | 0.0065 |
| −0.170 | 6.35×10¹⁶ | 0.3995 | 0.0118 | −0.0021 | 0.0669 | 0.0016 | 0.0140 |
| −0.150 | 1.38×10¹⁷ | 0.8655 | 0.0257 | −0.0046 | 0.1450 | 0.0034 | 0.0303 |
| −0.130 | 2.98×10¹⁷ | 1.8739 | 0.0556 | −0.0098 | 0.3138 | 0.0074 | 0.0655 |
| −0.110 | 6.44×10¹⁷ | 4.0518 | 0.1203 | −0.0212 | 0.6779 | 0.0159 | 0.1413 |
| −0.090 | 1.39×10¹⁸ | 8.7360 | 0.2599 | −0.0456 | 1.4590 | 0.0343 | 0.3034 |
| −0.070 | 2.98×10¹⁸ | 18.7219 | 0.5596 | −0.0966 | 3.1152 | 0.0732 | 0.6441 |
| −0.050 | 6.32×10¹⁸ | 39.6282 | 1.1960 | −0.2000 | 6.5431 | 0.1536 | 1.3372 |
| −0.030 | 1.31×10¹⁹ | 81.8895 | 2.5204 | −0.3954 | 13.3134 | 0.3126 | 2.6608 |
| −0.010 | 2.61×10¹⁹ | 162.2430 | 5.1852 | −0.7207 | 25.6282 | 0.6058 | 4.9328 |
| +0.010 | 4.92×10¹⁹ | 301.7500 | 10.3026 | −1.1618 | 45.4428 | 1.1056 | 8.3087 |
| +0.030 | 8.66×10¹⁹ | 518.9900 | 19.6647 | −1.6019 | 73.1104 | 1.9185 | 12.7339 |

Between those rows, the 1.0×10¹⁷ electrons per cm³ of a net doping of 10¹⁷ have this σ/τ, in the same unit:

```
    0.6292     0.0187    -0.0033
    0.0187     0.1054     0.0025
   -0.0033     0.0025     0.0220
```

Dividing by ne²/mₑ = 0.2818, also in that unit, gives 1/m in 1/mₑ:

```
    2.233     0.066    -0.012
    0.066     0.374     0.009
   -0.012     0.009     0.078
```

Its principal masses are 0.45 along [1 0 0], 2.7 along [1 2 0] and 13 along [0 1 2]. The conductivity mass of grains side by side is their harmonic mean, 1.12 mₑ. The Fermi level lies 0.158 eV from the edge, inside the gap, where one parabolic band of free electrons would hold 5.50×10¹⁶ per cm³. The density-of-states mass is therefore (1.00×10¹⁷/5.50×10¹⁶)^(2/3) = 1.49 mₑ.

With four different tenths of the k-points left out of the fit, though never the two at the edges, the conductivity mass is 1.120, 1.117, 1.118 and 1.118. Its largest change, 0.0025 mₑ, is taken as the error from the sampling. BoltzTraP2's four fits and sums, for both carriers, took 14 s on 4 CPUs (Intel Xeon @ 2.80GHz).

Hotter carriers reach further from the edge, where a band is no longer a parabola and other valleys begin:

| Carriers | T (K) | Lightest | Middle | Heaviest | Conductivity mass | Density-of-states mass |
| --- | --- | --- | --- | --- | --- | --- |
| holes | 300 | 0.939 | 2.44 | over 30 | 2.03 | 2.21 |
| holes | 600 | 1.20 | 3.33 | over 30 | 2.65 | 1.96 |
| holes | 900 | 1.64 | 4.72 | over 30 | 3.65 | 1.89 |
| electrons | 300 | 0.447 | 2.69 | 12.9 | 1.12 | 1.49 |
| electrons | 600 | 0.647 | 4.40 | 23.4 | 1.65 | 1.82 |
| electrons | 900 | 0.975 | 6.07 | 28.7 | 2.45 | 2.05 |

### The undoped crystal

A band holds carriers as N = 2(m kT/2πħ²)^(3/2) levels at its edge would, with m the density-of-states mass above. Heat then excites nᵢ = √(N_c N_v) exp(−E_g/2kT) of each kind. The gap is 1.887 + 1.353 = 3.240 eV, with the correction from the dielectric-dependent hybrid of r²SCAN, and is kept at its value for atoms at rest.

| T (K) | N_c (per cm³) | N_v (per cm³) | E_g/2kT | nᵢ (per cm³) | Fermi level above the valence top (eV) |
| --- | --- | --- | --- | --- | --- |
| 300 | 4.56×10¹⁹ | 8.24×10¹⁹ | 62.67 | 3.73×10⁻⁸ | 1.628 |
| 600 | 1.74×10²⁰ | 1.94×10²⁰ | 31.33 | 4.53×10⁶ | 1.623 |
| 900 | 3.82×10²⁰ | 3.38×10²⁰ | 20.89 | 3.05×10¹¹ | 1.615 |

### The Hall effect

With one kind of carrier alone, a Hall measurement gives n/r in place of the carriers' density n. With one time between collisions, the factor r is 1 for a single parabolic band, and departs from it where bands are warped or where light and heavy carriers conduct together. The sums were taken on a mesh of 99×63×33. For each carrier, S is the sum of v²(−∂f/∂E) along an axis, in 1/mₑ, and A is that of the slopes times the band's curvature in the plane of two axes, in 1/mₑ². For a field along axis 3, r₃ = A₁₂/(S₁S₂), and likewise for the others. None is given where the carriers would have to move along an axis with a mass over 3, since they would hop. A time that changes with energy would raise r. The fit and these sums took 5 s on 16 CPUs (AMD EPYC).

For holes, axes 1, 2 and 3 lie along [0 1 0], (0.98, 0.21, 0.00) and [0 1 2].

| T (K) | Per cm³ | S₁ | S₂ | S₃ | A₂₃ | A₁₃ | A₁₂ | r₃ |
| --- | --- | --- | --- | --- | --- | --- | --- | --- |
| 300 | 10¹⁷ | 1.064 | 0.4099 | 0.001623 | 6.087×10⁻⁴ | 0.001790 | 0.4456 | 1.02 |
| 300 | 10¹⁹ | 1.059 | 0.4072 | 0.001542 | 5.681×10⁻⁴ | 0.001689 | 0.4407 | 1.02 |
| 300 | 10²⁰ | 1.008 | 0.3803 | 0.001038 | 3.108×10⁻⁴ | 0.001052 | 0.3941 | 1.03 |
| 600 | 10¹⁷ | 0.8306 | 0.3007 | 8.491×10⁻⁴ | 1.920×10⁻⁴ | 7.787×10⁻⁴ | 0.2898 | 1.16 |
| 600 | 10¹⁹ | 0.8255 | 0.2983 | 8.327×10⁻⁴ | 1.832×10⁻⁴ | 7.573×10⁻⁴ | 0.2864 | 1.16 |
| 600 | 10²⁰ | 0.7785 | 0.2767 | 7.110×10⁻⁴ | 1.162×10⁻⁴ | 5.960×10⁻⁴ | 0.2563 | 1.19 |
| 900 | 10¹⁷ | 0.6098 | 0.2122 | 5.748×10⁻⁴ | 6.577×10⁻⁵ | 4.368×10⁻⁴ | 0.1862 | 1.44 |
| 900 | 10¹⁹ | 0.6058 | 0.2105 | 5.687×10⁻⁴ | 6.271×10⁻⁵ | 4.290×10⁻⁴ | 0.1841 | 1.45 |
| 900 | 10²⁰ | 0.5699 | 0.1957 | 5.193×10⁻⁴ | 3.830×10⁻⁵ | 3.656×10⁻⁴ | 0.1663 | 1.49 |

For electrons, axes 1, 2 and 3 lie along [−1 0 0], [1 2 0] and [0 1 2].

| T (K) | Per cm³ | S₁ | S₂ | S₃ | A₂₃ | A₁₃ | A₁₂ | r₃ |
| --- | --- | --- | --- | --- | --- | --- | --- | --- |
| 300 | 10¹⁷ | 2.235 | 0.3720 | 0.07777 | 0.03417 | 0.1670 | 0.7807 | 0.94 |
| 300 | 10¹⁹ | 2.225 | 0.3616 | 0.07310 | 0.03102 | 0.1547 | 0.7493 | 0.93 |
| 300 | 10²⁰ | 2.113 | 0.2878 | 0.04994 | 0.01589 | 0.08796 | 0.5060 | 0.83 |
| 600 | 10¹⁷ | 1.545 | 0.2285 | 0.04280 | 0.01109 | 0.05577 | 0.2819 | 0.80 |
| 600 | 10¹⁹ | 1.534 | 0.2264 | 0.04229 | 0.01076 | 0.05414 | 0.2746 | 0.79 |
| 600 | 10²⁰ | 1.444 | 0.2102 | 0.03875 | 0.008422 | 0.04238 | 0.2174 | 0.72 |
| 900 | 10¹⁷ | 1.024 | 0.1660 | 0.03499 | 0.003966 | 0.02507 | 0.1262 | 0.75 |
| 900 | 10¹⁹ | 1.018 | 0.1653 | 0.03487 | 0.003871 | 0.02463 | 0.1241 | 0.74 |
| 900 | 10²⁰ | 0.9676 | 0.1588 | 0.03393 | 0.003100 | 0.02111 | 0.1061 | 0.70 |

### Limits

A mass's error bar is its largest change when a tenth of the k-points is left out of the fit. That covers the sampling alone, and not the functional or the model. Along [0 1 2] the holes' mass is over 3, so their motion that way would be by hopping, and band transport's values along it aren't to be believed. Along [0 1 2] the electrons' mass is over 3, so their motion that way would be by hopping, and band transport's values along it aren't to be believed. Spin–orbit coupling is left out of S6, though heavy elements make up much of a band edge in the run that relaxed the cell, so that side's mass is uncertain. No Boltzmann mobility is given. It would need the static permittivity and the elastic constants of this cell from DFT. Whether the crystal can be doped is a question for its defects.
